# Simulated properties of AlAg10B5Se6S8, polymorph S49

The nominal charges in AlAg10B5Se6S8 are Al +3, Ag +1, B +3, Se -2 and S -2. A structure search gave the polymorphs and their orderings their names. “The learned potential” is the interatomic potential of that search. Our DFT code, like VASP, is a plane-wave DFT code. These logs supplement a report on the compound, whose other calculations supply the inputs that aren't derived here.

S49, an ordered state, as relaxed in r²SCAN+rVV10 with no U, in fractional coordinates:
P1; a 9.721, b 11.020, c 12.081, α 70.4, β 82.2, γ 78.2
Al 0.414 0.537 0.820
Al 0.654 0.216 0.272
Ag 0.005 0.567 0.239
Ag 0.205 0.344 0.704
Ag 0.181 0.618 0.568
Ag 0.871 0.873 0.365
Ag 0.920 0.121 0.390
Ag 0.579 0.836 0.514
Ag 0.803 0.289 0.530
Ag 0.093 0.087 0.580
Ag 0.862 0.503 0.586
Ag 0.287 0.841 0.614
Ag 0.047 0.776 0.812
Ag 0.651 0.603 0.064
Ag 0.472 0.850 0.882
Ag 0.277 0.098 0.882
Ag 0.041 0.825 0.064
Ag 0.096 0.450 0.026
Ag 0.462 0.152 0.015
Ag 0.291 0.529 0.131
Ag 0.764 0.777 0.185
Ag 0.569 0.504 0.429
B 0.948 0.152 0.079
B 0.237 0.365 0.439
B 0.210 0.007 0.225
B 0.895 0.783 0.662
B 0.880 0.140 0.842
B 0.468 0.151 0.573
B 0.736 0.357 0.928
B 0.724 0.002 0.717
B 0.395 0.788 0.169
B 0.365 0.151 0.334
Se 0.775 0.360 0.308
Se 0.784 0.057 0.180
Se 0.739 0.678 0.414
Se 0.016 0.888 0.529
Se 0.910 0.652 0.038
Se 0.973 0.261 0.690
Se 0.289 0.355 0.892
Se 0.342 0.027 0.689
Se 0.287 0.698 0.908
Se 0.527 0.902 0.065
Se 0.438 0.617 0.611
Se 0.439 0.281 0.176
S 0.855 0.982 0.817
S 0.707 0.850 0.695
S 0.126 0.519 0.415
S 0.963 0.614 0.719
S 0.195 0.243 0.384
S 0.089 0.156 0.175
S 0.386 0.334 0.527
S 0.524 0.092 0.438
S 0.342 0.989 0.324
S 0.208 0.849 0.205
S 0.624 0.514 0.899
S 0.455 0.617 0.220
S 0.700 0.230 0.879
S 0.615 0.158 0.660
S 0.879 0.334 0.016
S 0.019 0.073 0.960
Al has 4 Se/S at 2.30–2.43 Å; Ag has 2 to 5 Se/S at 2.41–3.12 Å (uncounted ones from 2.99); B has 3 or 4 Se/S at 1.77–2.10 Å.
By those neighbours, no two Al share an anion; the Ag polyhedra share corners and edges with one another and form a three-dimensional network; the B polyhedra share corners with one another and form chains. All the bonds between cations and anions together form a three-dimensional network.

A calculation below may use another cell or other axes, or relax the structure again.

## Charges and bonding of AlAg10B5Se6S8 in polymorph S49

It is one ordered structure, in space group P1.

Bader's analysis divides space at the surfaces across which the electron density has no gradient, so that each nucleus has a basin. The basins were found in the density of all electrons, rebuilt from the projector-augmented waves, with the weights of Yu and Trinkle in critic2. The smooth valence density was then added up in them, since a grid can't resolve the cusps at the nuclei.

The cell has 60 atoms, and these vectors in Å, which fix the axes x, y and z and all fractional coordinates: a₁ = (9.7213, -0.0119, -0.0255); a₂ = (2.2589, 10.7864, 0.0034); a₃ = (1.6681, 3.7882, 11.3502). The density is that of r²SCAN+rVV10 in VASP at 600 eV, on a 2×2×2 mesh of k-points, and is tabulated on a grid of 180×192×216 points.

```
       N       E                     dE             d eps       ncg     rms          rms(c)
DAV:   1    -0.775327585105E+03   -0.77533E+03   -0.15814E+01  7824   0.147E+01    0.535E+00
DAV:   2    -0.775010690078E+03    0.31690E+00   -0.13787E+00  8320   0.827E+00    0.354E+00
DAV:   3    -0.775022261205E+03   -0.11571E-01   -0.46597E-01  8568   0.206E+00    0.172E+00
DAV:   4    -0.775024580153E+03   -0.23189E-02   -0.12899E-01  8176   0.240E+00    0.766E-01
DAV:   5    -0.775022106237E+03    0.24739E-02   -0.31284E-02  8088   0.129E+00    0.166E-01
DAV:   6    -0.775021955187E+03    0.15105E-03   -0.30749E-03  9160   0.315E-01    0.118E-01
DAV:   7    -0.775021984560E+03   -0.29373E-04   -0.57149E-04  7760   0.697E-02    0.510E-02
DAV:   8    -0.775021969984E+03    0.14576E-04   -0.70142E-05  5104   0.381E-02
   1 F= -.77502197E+03 E0= -.77502197E+03  d E =-.602735E-21
```

This is critic2's table, with the atoms in order of atomic number. Volumes are in bohr³, each of 0.14818 Å³. The last column has the valence electrons in each basin, and the columns cp, ncp and mult, which label the sites, aren't used. Nor are Pop and Lap, the sums of the whole density and its Laplacian, which the cusps spoil.

```
* Integrated atomic properties
# Integrable properties 1 to 4
# Id   cp   ncp   Name  Z   mult     Volume            Pop             Lap          electrons
  1    1    1      B    5   --   2.88554571E+01  3.52820408E+00  2.89351018E-01  1.52816588E+00
  2    2    2      B    5   --   2.80864399E+01  3.26583127E+00  1.19428559E-02  1.26420815E+00
  3    3    3      B    5   --   2.87786885E+01  3.27730064E+00 -2.85360883E-01  1.27807577E+00
  4    4    4      B    5   --   3.34493498E+01  3.59221290E+00  5.00929115E-02  1.59103839E+00
  5    5    5      B    5   --   3.01450092E+01  3.55974943E+00 -4.94956161E-02  1.56048889E+00
  6    6    6      B    5   --   2.97248503E+01  3.57983131E+00 -7.46839116E-03  1.57513578E+00
  7    7    7      B    5   --   2.89720206E+01  3.24427167E+00  1.27799866E-01  1.24923228E+00
  8    8    8      B    5   --   2.88146407E+01  3.26989908E+00 -7.73297605E-02  1.27258775E+00
  9    9    9      B    5   --   3.75388203E+01  3.52636360E+00 -2.73501636E-02  1.52907418E+00
  10   10   10     B    5   --   3.00112523E+01  3.57409721E+00  1.25312536E-02  1.57348885E+00
  11   11   11     Al   13  --   4.35912007E+01  1.07598497E+01 -5.75084844E-01  8.22223934E-01
  12   12   12     Al   13  --   4.40990110E+01  1.07626867E+01 -2.13860481E-01  8.54280598E-01
  13   13   13     S    16  --   1.64875129E+02  1.69590352E+01  5.64832284E-03  7.12179033E+00
  14   14   14     S    16  --   1.71633732E+02  1.72236890E+01 -1.42919199E-01  7.15857117E+00
  15   15   15     S    16  --   1.68078705E+02  1.67612901E+01 -2.07029108E-01  6.99894352E+00
  16   16   16     S    16  --   1.75138336E+02  1.69546322E+01  5.42297183E-01  7.00464551E+00
  17   17   17     S    16  --   1.58112985E+02  1.74341261E+01  5.04153667E-01  7.14468064E+00
  18   18   18     S    16  --   1.62463301E+02  1.76431187E+01 -4.90909026E+00  7.14594044E+00
  19   19   19     S    16  --   1.51600436E+02  1.70417803E+01 -1.52049932E-01  7.09632424E+00
  20   20   20     S    16  --   1.55417065E+02  1.69551944E+01  1.50610666E-01  7.20738754E+00
  21   21   21     S    16  --   1.80515754E+02  1.70929206E+01 -9.05293730E-02  7.15887846E+00
  22   22   22     S    16  --   1.78315155E+02  1.70516200E+01 -2.10972916E-02  7.17556077E+00
  23   23   23     S    16  --   1.95459526E+02  1.72535085E+01 -9.54164767E-02  7.25946986E+00
  24   24   24     S    16  --   1.68826183E+02  1.68727272E+01  7.67371324E-01  7.03268425E+00
  25   25   25     S    16  --   1.74682606E+02  1.74705740E+01  1.67578260E-01  7.15207484E+00
  26   26   26     S    16  --   1.67833494E+02  1.69290888E+01  3.82084171E-01  7.13208835E+00
  27   27   27     S    16  --   1.66509928E+02  1.70103918E+01 -3.20769246E-01  7.15636898E+00
  28   28   28     S    16  --   1.48876757E+02  1.68895496E+01 -1.20917063E-01  7.03101399E+00
  29   29   29     Se   34  --   2.00801081E+02  3.37912604E+01  6.64549212E-02  6.91852318E+00
  30   30   30     Se   34  --   1.88561973E+02  4.22940288E+01 -2.51447082E+00  6.87434411E+00
  31   31   31     Se   34  --   1.73250369E+02  3.38907396E+01  2.77421291E-01  6.59582572E+00
  32   32   32     Se   34  --   1.62029517E+02  3.38790316E+01  5.07475852E-01  6.57693670E+00
  33   33   33     Se   34  --   1.62578113E+02  3.46495631E+01  4.60363785E-01  6.49275810E+00
  34   34   34     Se   34  --   1.60651250E+02  3.65188263E+01 -1.38711941E+00  6.55187759E+00
  35   35   35     Se   34  --   1.95007543E+02  3.59569022E+01  3.33468708E-02  6.88737022E+00
  36   36   36     Se   34  --   1.63073190E+02  3.35805649E+01  2.60255029E-01  6.57833716E+00
  37   37   37     Se   34  --   1.87057745E+02  3.55601362E+01 -2.19502272E-02  6.93761732E+00
  38   38   38     Se   34  --   1.78086419E+02  3.57302238E+01 -2.73269807E-01  6.56894279E+00
  39   39   39     Se   34  --   2.11742782E+02  3.41513309E+01 -6.88029660E-01  6.93524078E+00
  40   40   40     Se   34  --   1.92975088E+02  5.08723049E+01  3.97471708E+00  6.88003524E+00
  41   41   41     Ag   47  --   1.40493338E+02  4.61956206E+01 -1.30749341E-01  1.86860583E+01
  42   42   42     Ag   47  --   1.35217538E+02  6.27407139E+01  2.43386395E+00  1.86445912E+01
  43   43   43     Ag   47  --   1.42101534E+02  4.50305725E+01  7.74341192E-01  1.86409030E+01
  44   44   44     Ag   47  --   1.46669941E+02  4.52358805E+01  1.59277472E+00  1.87281691E+01
  45   45   45     Ag   47  --   1.34299570E+02  4.53525137E+01 -1.94390680E+00  1.87212638E+01
  46   46   46     Ag   47  --   1.39703000E+02  4.52500245E+01  3.50521051E-02  1.86205618E+01
  47   47   47     Ag   47  --   1.37404071E+02  4.51136469E+01  6.53736792E-01  1.87205193E+01
  48   48   48     Ag   47  --   1.29469617E+02  4.56508267E+01  1.49819662E-01  1.86681806E+01
  49   49   49     Ag   47  --   1.50474042E+02  4.50592424E+01 -9.35055852E-01  1.86431660E+01
  50   50   50     Ag   47  --   1.32577599E+02  4.50998235E+01 -8.98733922E-01  1.86918648E+01
  51   51   51     Ag   47  --   1.32379011E+02  4.51620035E+01 -3.18548500E-01  1.86224130E+01
  52   52   52     Ag   47  --   1.41307105E+02  4.70767123E+01 -5.16414445E-01  1.86021130E+01
  53   53   53     Ag   47  --   1.43756482E+02  4.59462596E+01  1.03120825E-01  1.86658913E+01
  54   54   54     Ag   47  --   1.42107079E+02  4.54112278E+01  2.26422636E-01  1.86447903E+01
  55   55   55     Ag   47  --   1.35259702E+02  4.50731532E+01  2.04205059E-01  1.86296896E+01
  56   56   56     Ag   47  --   1.39045621E+02  4.51456537E+01  6.87865515E-02  1.86308312E+01
  57   57   57     Ag   47  --   1.39825163E+02  4.85864542E+01  8.05621668E-02  1.86539813E+01
  58   58   58     Ag   47  --   1.37596616E+02  4.51583021E+01 -8.94779073E-01  1.86600134E+01
  59   59   59     Ag   47  --   1.38446140E+02  4.55402677E+01  2.72166977E+00  1.86815152E+01
  60   60   60     Ag   47  --   1.40078056E+02  4.50866488E+01  1.82944185E-01  1.85712519E+01
------------------------------------------------------------------------------------------------
  Sum                            8.03443213E+03  1.69927400E+03  5.11256315E-11  5.84000001E+02
```

critic2 took 30.2 s, reading the grids included, with 16 threads (Intel(R) Xeon(R) Processor).

The basins hold 584.000 of the cell's 584 valence electrons, and fill 1190.58 of its 1190.58 Å³. An atom's charge is the valence count that the calculation gives it, less the electrons N in its basin. Its radius is that of a sphere of the basin's volume.

| Site | Atoms | Fractional position | Valence | N | Charge (e) | Volume (Å³) | Radius (Å) |
| --- | --- | --- | --- | --- | --- | --- | --- |
| Al1 | 1 | 0.414 0.537 0.820 | 3 | 0.822 | +2.178 | 6.46 | 1.16 |
| Al2 | 1 | 0.654 0.216 0.272 | 3 | 0.854 | +2.146 | 6.53 | 1.16 |
| Ag1 | 1 | 0.005 0.567 0.239 | 19 | 18.686 | +0.314 | 20.82 | 1.71 |
| Ag2 | 1 | 0.205 0.344 0.704 | 19 | 18.645 | +0.355 | 20.04 | 1.68 |
| Ag3 | 1 | 0.181 0.618 0.568 | 19 | 18.641 | +0.359 | 21.06 | 1.71 |
| Ag4 | 1 | 0.871 0.873 0.365 | 19 | 18.728 | +0.272 | 21.73 | 1.73 |
| Ag5 | 1 | 0.920 0.121 0.390 | 19 | 18.721 | +0.279 | 19.90 | 1.68 |
| Ag6 | 1 | 0.579 0.836 0.514 | 19 | 18.621 | +0.379 | 20.70 | 1.70 |
| Ag7 | 1 | 0.803 0.289 0.530 | 19 | 18.721 | +0.279 | 20.36 | 1.69 |
| Ag8 | 1 | 0.093 0.087 0.580 | 19 | 18.668 | +0.332 | 19.19 | 1.66 |
| Ag9 | 1 | 0.862 0.503 0.586 | 19 | 18.643 | +0.357 | 22.30 | 1.75 |
| Ag10 | 1 | 0.287 0.841 0.614 | 19 | 18.692 | +0.308 | 19.65 | 1.67 |
| Ag11 | 1 | 0.047 0.776 0.812 | 19 | 18.622 | +0.378 | 19.62 | 1.67 |
| Ag12 | 1 | 0.651 0.603 0.064 | 19 | 18.602 | +0.398 | 20.94 | 1.71 |
| Ag13 | 1 | 0.472 0.850 0.882 | 19 | 18.666 | +0.334 | 21.30 | 1.72 |
| Ag14 | 1 | 0.277 0.098 0.882 | 19 | 18.645 | +0.355 | 21.06 | 1.71 |
| Ag15 | 1 | 0.041 0.825 0.064 | 19 | 18.630 | +0.370 | 20.04 | 1.69 |
| Ag16 | 1 | 0.096 0.450 0.026 | 19 | 18.631 | +0.369 | 20.60 | 1.70 |
| Ag17 | 1 | 0.462 0.152 0.015 | 19 | 18.654 | +0.346 | 20.72 | 1.70 |
| Ag18 | 1 | 0.291 0.529 0.131 | 19 | 18.660 | +0.340 | 20.39 | 1.69 |
| Ag19 | 1 | 0.764 0.777 0.185 | 19 | 18.681 | +0.319 | 20.52 | 1.70 |
| Ag20 | 1 | 0.569 0.504 0.429 | 19 | 18.571 | +0.429 | 20.76 | 1.70 |
| B1 | 1 | 0.948 0.152 0.079 | 3 | 1.528 | +1.472 | 4.28 | 1.01 |
| B2 | 1 | 0.237 0.365 0.439 | 3 | 1.264 | +1.736 | 4.16 | 1.00 |
| B3 | 1 | 0.210 0.007 0.225 | 3 | 1.278 | +1.722 | 4.26 | 1.01 |
| B4 | 1 | 0.895 0.783 0.662 | 3 | 1.591 | +1.409 | 4.96 | 1.06 |
| B5 | 1 | 0.880 0.140 0.842 | 3 | 1.560 | +1.440 | 4.47 | 1.02 |
| B6 | 1 | 0.468 0.151 0.573 | 3 | 1.575 | +1.425 | 4.40 | 1.02 |
| B7 | 1 | 0.736 0.357 0.928 | 3 | 1.249 | +1.751 | 4.29 | 1.01 |
| B8 | 1 | 0.724 0.002 0.717 | 3 | 1.273 | +1.727 | 4.27 | 1.01 |
| B9 | 1 | 0.395 0.788 0.169 | 3 | 1.529 | +1.471 | 5.56 | 1.10 |
| B10 | 1 | 0.365 0.151 0.334 | 3 | 1.573 | +1.427 | 4.45 | 1.02 |
| Se1 | 1 | 0.775 0.360 0.308 | 6 | 6.918 | -0.918 | 29.76 | 1.92 |
| Se2 | 1 | 0.784 0.057 0.180 | 6 | 6.874 | -0.874 | 27.94 | 1.88 |
| Se3 | 1 | 0.739 0.678 0.414 | 6 | 6.596 | -0.596 | 25.67 | 1.83 |
| Se4 | 1 | 0.016 0.888 0.529 | 6 | 6.577 | -0.577 | 24.01 | 1.79 |
| Se5 | 1 | 0.910 0.652 0.038 | 6 | 6.493 | -0.493 | 24.09 | 1.79 |
| Se6 | 1 | 0.973 0.261 0.690 | 6 | 6.552 | -0.552 | 23.81 | 1.78 |
| Se7 | 1 | 0.289 0.355 0.892 | 6 | 6.887 | -0.887 | 28.90 | 1.90 |
| Se8 | 1 | 0.342 0.027 0.689 | 6 | 6.578 | -0.578 | 24.16 | 1.79 |
| Se9 | 1 | 0.287 0.698 0.908 | 6 | 6.938 | -0.938 | 27.72 | 1.88 |
| Se10 | 1 | 0.527 0.902 0.065 | 6 | 6.569 | -0.569 | 26.39 | 1.85 |
| Se11 | 1 | 0.438 0.617 0.611 | 6 | 6.935 | -0.935 | 31.38 | 1.96 |
| Se12 | 1 | 0.439 0.281 0.176 | 6 | 6.880 | -0.880 | 28.60 | 1.90 |
| S1 | 1 | 0.855 0.982 0.817 | 6 | 7.122 | -1.122 | 24.43 | 1.80 |
| S2 | 1 | 0.707 0.850 0.695 | 6 | 7.159 | -1.159 | 25.43 | 1.82 |
| S3 | 1 | 0.126 0.519 0.415 | 6 | 6.999 | -0.999 | 24.91 | 1.81 |
| S4 | 1 | 0.963 0.614 0.719 | 6 | 7.005 | -1.005 | 25.95 | 1.84 |
| S5 | 1 | 0.195 0.243 0.384 | 6 | 7.145 | -1.145 | 23.43 | 1.78 |
| S6 | 1 | 0.089 0.156 0.175 | 6 | 7.146 | -1.146 | 24.07 | 1.79 |
| S7 | 1 | 0.386 0.334 0.527 | 6 | 7.096 | -1.096 | 22.46 | 1.75 |
| S8 | 1 | 0.524 0.092 0.438 | 6 | 7.207 | -1.207 | 23.03 | 1.76 |
| S9 | 1 | 0.342 0.989 0.324 | 6 | 7.159 | -1.159 | 26.75 | 1.86 |
| S10 | 1 | 0.208 0.849 0.205 | 6 | 7.176 | -1.176 | 26.42 | 1.85 |
| S11 | 1 | 0.624 0.514 0.899 | 6 | 7.260 | -1.260 | 28.96 | 1.91 |
| S12 | 1 | 0.455 0.617 0.220 | 6 | 7.033 | -1.033 | 25.02 | 1.81 |
| S13 | 1 | 0.700 0.230 0.879 | 6 | 7.152 | -1.152 | 25.89 | 1.84 |
| S14 | 1 | 0.615 0.158 0.660 | 6 | 7.132 | -1.132 | 24.87 | 1.81 |
| S15 | 1 | 0.879 0.334 0.016 | 6 | 7.156 | -1.156 | 24.67 | 1.81 |
| S16 | 1 | 0.019 0.073 0.960 | 6 | 7.031 | -1.031 | 22.06 | 1.74 |

For an error bar the charges were found again in r²SCAN with lighter settings: 500 eV, a 1×1×1 mesh, a grid of 144×160×180 points and no rVV10.

```
* Integrated atomic properties
# Integrable properties 1 to 4
# Id   cp   ncp   Name  Z   mult     Volume            Pop             Lap          electrons
  1    1    1      B    5   --   2.88629194E+01  3.52318401E+00 -1.40049986E-01  1.52977828E+00
  2    2    2      B    5   --   2.83960018E+01  3.27283029E+00  2.73278379E-01  1.27521211E+00
  3    3    3      B    5   --   2.91444793E+01  3.28891587E+00 -1.70602825E+00  1.29113388E+00
  4    4    4      B    5   --   3.33291492E+01  3.59376092E+00  1.84984908E-01  1.58983904E+00
  5    5    5      B    5   --   3.01232951E+01  3.55534594E+00 -1.44376327E-01  1.55997688E+00
  6    6    6      B    5   --   2.96906108E+01  3.56775006E+00  9.83511043E-02  1.57166267E+00
  7    7    7      B    5   --   2.93448972E+01  3.28015342E+00  8.61200296E-02  1.26119882E+00
  8    8    8      B    5   --   2.91452345E+01  3.28168630E+00 -7.49025925E-01  1.28455265E+00
  9    9    9      B    5   --   3.78070620E+01  3.54012538E+00 -5.78591556E-02  1.54043189E+00
  10   10   10     B    5   --   3.00806375E+01  3.57265360E+00  1.91242953E-01  1.57684023E+00
  11   11   11     Al   13  --   4.38331365E+01  1.06362979E+01 -1.13530709E-01  8.27041880E-01
  12   12   12     Al   13  --   4.38879937E+01  1.07623877E+01  9.09781658E-02  8.50176901E-01
  13   13   13     S    16  --   1.64969466E+02  1.82172110E+01  2.92905543E-02  7.11975657E+00
  14   14   14     S    16  --   1.71542655E+02  1.86723999E+01  1.40298284E+00  7.15355429E+00
  15   15   15     S    16  --   1.68197323E+02  1.73968404E+01 -1.37274395E-01  6.99769832E+00
  16   16   16     S    16  --   1.75205569E+02  1.66046869E+01  2.03587419E-01  7.00205544E+00
  17   17   17     S    16  --   1.58153596E+02  1.82988101E+01 -4.99807909E-01  7.14250660E+00
  18   18   18     S    16  --   1.62045317E+02  1.69319468E+01 -3.24787417E-01  7.13670141E+00
  19   19   19     S    16  --   1.51383413E+02  1.68492307E+01 -4.42693222E-01  7.09340873E+00
  20   20   20     S    16  --   1.55528042E+02  1.68399301E+01 -2.71354567E-01  7.21069733E+00
  21   21   21     S    16  --   1.80700341E+02  1.70019194E+01  1.62884459E-01  7.15586989E+00
  22   22   22     S    16  --   1.78133677E+02  1.80370862E+01  1.65454771E+00  7.16978024E+00
  23   23   23     S    16  --   1.95412047E+02  1.76781404E+01  4.21996005E-01  7.25671032E+00
  24   24   24     S    16  --   1.68678847E+02  1.65747725E+01 -1.08718358E-01  7.03066145E+00
  25   25   25     S    16  --   1.74554642E+02  1.79067809E+01  1.15579296E-01  7.15061462E+00
  26   26   26     S    16  --   1.67370632E+02  1.68694539E+01 -7.58086225E-02  7.12096404E+00
  27   27   27     S    16  --   1.66582850E+02  1.68459381E+01 -6.84094714E-02  7.15535095E+00
  28   28   28     S    16  --   1.49065297E+02  1.67745060E+01  1.44461720E-01  7.03793187E+00
  29   29   29     Se   34  --   2.00837161E+02  3.33553672E+01 -5.12417642E-01  6.91415870E+00
  30   30   30     Se   34  --   1.88890532E+02  3.40233688E+01  2.78039215E+00  6.88151728E+00
  31   31   31     Se   34  --   1.73668475E+02  3.30409172E+01  3.00140419E-01  6.60880379E+00
  32   32   32     Se   34  --   1.62272303E+02  3.35682406E+01  1.64516936E+00  6.58993351E+00
  33   33   33     Se   34  --   1.62750130E+02  3.58223522E+01  8.95323813E-01  6.50776160E+00
  34   34   34     Se   34  --   1.60787352E+02  3.76541945E+01 -6.85570489E-01  6.56211800E+00
  35   35   35     Se   34  --   1.94984275E+02  3.33838682E+01  1.13014435E+00  6.88835817E+00
  36   36   36     Se   34  --   1.63487853E+02  3.37071578E+01  1.50623934E+00  6.59439109E+00
  37   37   37     Se   34  --   1.87247562E+02  3.36044427E+01 -1.56571476E+00  6.94490538E+00
  38   38   38     Se   34  --   1.78433480E+02  3.40815940E+01  4.08633496E+00  6.57959846E+00
  39   39   39     Se   34  --   2.11927298E+02  3.67137176E+01 -3.72635340E+00  6.94299435E+00
  40   40   40     Se   34  --   1.93036439E+02  3.61546442E+01  1.88001594E-01  6.88568393E+00
  41   41   41     Ag   47  --   1.40247239E+02  4.61604846E+01  9.16699187E-02  1.86754968E+01
  42   42   42     Ag   47  --   1.35121737E+02  4.50287620E+01 -1.04923836E-01  1.86385987E+01
  43   43   43     Ag   47  --   1.41948491E+02  5.36417318E+01 -1.43284651E+00  1.86359954E+01
  44   44   44     Ag   47  --   1.46642568E+02  4.50144362E+01 -7.25788390E-02  1.87248237E+01
  45   45   45     Ag   47  --   1.34496774E+02  4.49729833E+01  1.69643645E-01  1.87258045E+01
  46   46   46     Ag   47  --   1.39323883E+02  4.48884274E+01  1.21466784E-01  1.86118107E+01
  47   47   47     Ag   47  --   1.37349249E+02  4.49982040E+01  1.20610849E+00  1.87167796E+01
  48   48   48     Ag   47  --   1.29501652E+02  4.50173024E+01 -4.40302787E-01  1.86694459E+01
  49   49   49     Ag   47  --   1.50537623E+02  4.49464606E+01 -1.97318177E-02  1.86403745E+01
  50   50   50     Ag   47  --   1.32220672E+02  4.49490274E+01  4.25957926E+00  1.86786669E+01
  51   51   51     Ag   47  --   1.32136835E+02  4.91577518E+01  7.36360934E-01  1.86138152E+01
  52   52   52     Ag   47  --   1.41081411E+02  4.48510989E+01  9.12464765E-02  1.85950956E+01
  53   53   53     Ag   47  --   1.43671597E+02  6.63171230E+01 -2.47677295E+00  1.86617755E+01
  54   54   54     Ag   47  --   1.42058384E+02  4.51163878E+01 -1.80342667E+00  1.86400863E+01
  55   55   55     Ag   47  --   1.34997796E+02  4.52194682E+01 -3.28346992E+00  1.86198847E+01
  56   56   56     Ag   47  --   1.38921310E+02  4.75759342E+01 -4.19410308E-01  1.86242385E+01
  57   57   57     Ag   47  --   1.39552172E+02  4.48777545E+01  3.70271726E-01  1.86462542E+01
  58   58   58     Ag   47  --   1.37210817E+02  4.49851343E+01 -1.11928096E-02  1.86512685E+01
  59   59   59     Ag   47  --   1.37976750E+02  4.54456897E+01 -2.99125683E+00  1.86690567E+01
  60   60   60     Ag   47  --   1.39943173E+02  4.50759869E+01 -2.52684896E-01  1.85684033E+01
------------------------------------------------------------------------------------------------
  Sum                            8.03443213E+03  1.68672476E+03  3.52590179E-12  5.84000007E+02
```

critic2 took 21.7 s, reading the grids included, with 16 threads (Intel(R) Xeon(R) Processor @ 2.80GHz).

Then they were found with those settings in the hybrid HSE06.

```
       N       E                     dE             d eps       ncg     rms          rms(c)
DAV:   1    -0.216406504759E+03   -0.21641E+03   -0.62131E+00   992   0.121E+01    0.790E+00
DAV:   2    -0.216562627143E+03   -0.15612E+00   -0.13198E+00   960   0.433E+00    0.743E+00
DAV:   3    -0.216540956240E+03    0.21671E-01   -0.67319E-02  1024   0.150E+00    0.625E+00
DAV:   4    -0.216532475707E+03    0.84805E-02   -0.36261E-02   896   0.882E-01    0.478E+00
DAV:   5    -0.216531067491E+03    0.14082E-02   -0.32899E-03   448   0.349E-01    0.358E+00
DAV:   6    -0.216531056247E+03    0.11245E-04   -0.10023E-02   624   0.193E-01    0.263E+00
DAV:   7    -0.216531068332E+03   -0.12085E-04   -0.73796E-04   368   0.122E-01    0.196E+00
DAV:   8    -0.216531014953E+03    0.53379E-04   -0.47829E-04   368   0.104E-01    0.146E+00
DAV:   9    -0.216530998978E+03    0.15975E-04   -0.36095E-04   368   0.108E-01    0.108E+00
DAV:  10    -0.216531014153E+03   -0.15175E-04   -0.29481E-04   368   0.717E-02    0.803E-01
DAV:  11    -0.216531034069E+03   -0.19916E-04   -0.20013E-04   368   0.827E-02    0.592E-01
DAV:  12    -0.216531055454E+03   -0.21386E-04   -0.14840E-04   368   0.522E-02    0.435E-01
DAV:  13    -0.216531073439E+03   -0.17985E-04   -0.10328E-04   368   0.596E-02    0.318E-01
DAV:  14    -0.216531088519E+03   -0.15080E-04   -0.74790E-05   368   0.384E-02
   1 F= -.21653109E+03 E0= -.21653109E+03  d E =-.788163E-72
```

```
* Integrated atomic properties
# Integrable properties 1 to 4
# Id   cp   ncp   Name  Z   mult     Volume            Pop             Lap          electrons
  1    1    1      B    5   --   2.89200953E+01  3.53135384E+00 -1.38809828E-01  1.53805221E+00
  2    2    2      B    5   --   2.83481890E+01  3.27969284E+00  2.24182584E-01  1.28223248E+00
  3    3    3      B    5   --   2.91830794E+01  3.29773180E+00 -1.60978487E+00  1.30008902E+00
  4    4    4      B    5   --   3.31293708E+01  3.59241174E+00  8.49615194E-02  1.58876442E+00
  5    5    5      B    5   --   3.01399194E+01  3.56142835E+00 -1.28269960E-01  1.56616962E+00
  6    6    6      B    5   --   2.97567128E+01  3.57622125E+00  1.06535677E-01  1.58023411E+00
  7    7    7      B    5   --   2.93690047E+01  3.28998860E+00  1.08713285E-01  1.27115139E+00
  8    8    8      B    5   --   2.91352707E+01  3.28970429E+00 -8.22060211E-01  1.29271780E+00
  9    9    9      B    5   --   3.75942217E+01  3.54544019E+00 -1.81833773E-02  1.54598661E+00
  10   10   10     B    5   --   3.01386923E+01  3.58085924E+00  1.75075541E-01  1.58514440E+00
  11   11   11     Al   13  --   4.47331332E+01  1.06608028E+01 -8.96894332E-02  8.51146091E-01
  12   12   12     Al   13  --   4.47139502E+01  1.07859483E+01  5.92628969E-02  8.73356164E-01
  13   13   13     S    16  --   1.65007324E+02  1.82091887E+01 -2.41935508E-01  7.11179402E+00
  14   14   14     S    16  --   1.71542902E+02  1.86623163E+01  1.66264849E+00  7.14361484E+00
  15   15   15     S    16  --   1.68455403E+02  1.73908944E+01  1.18300633E-01  6.99175980E+00
  16   16   16     S    16  --   1.75251395E+02  1.65931280E+01  8.60026379E-02  6.99070480E+00
  17   17   17     S    16  --   1.58192776E+02  1.82888471E+01 -3.88439003E-01  7.13261764E+00
  18   18   18     S    16  --   1.62110599E+02  1.69229426E+01 -3.03679382E-01  7.12780891E+00
  19   19   19     S    16  --   1.51203631E+02  1.68374399E+01 -2.66324505E-01  7.08163883E+00
  20   20   20     S    16  --   1.55282520E+02  1.68283277E+01 -2.13239035E-01  7.19922452E+00
  21   21   21     S    16  --   1.80900817E+02  1.69949382E+01  1.40823482E-01  7.14908331E+00
  22   22   22     S    16  --   1.78345514E+02  1.80279682E+01  1.65127637E+00  7.16092775E+00
  23   23   23     S    16  --   1.95417024E+02  1.76684092E+01  5.45660116E-01  7.24736624E+00
  24   24   24     S    16  --   1.68692540E+02  1.65647695E+01 -7.90206436E-02  7.02076599E+00
  25   25   25     S    16  --   1.74484783E+02  1.78968103E+01  1.15660633E-01  7.14083899E+00
  26   26   26     S    16  --   1.67476869E+02  1.68582494E+01 -9.07050203E-02  7.10992975E+00
  27   27   27     S    16  --   1.66471769E+02  1.68362248E+01 -3.74911188E-03  7.14577985E+00
  28   28   28     S    16  --   1.48913760E+02  1.67649644E+01  1.74579286E-01  7.02859475E+00
  29   29   29     Se   34  --   2.01091764E+02  3.33428108E+01 -5.23702759E-01  6.90183365E+00
  30   30   30     Se   34  --   1.89155826E+02  3.40162756E+01  2.86216428E+00  6.87447979E+00
  31   31   31     Se   34  --   1.74283520E+02  3.30361270E+01  2.80016038E-01  6.60408072E+00
  32   32   32     Se   34  --   1.62645169E+02  3.35556912E+01  1.40276355E+00  6.57757186E+00
  33   33   33     Se   34  --   1.62856765E+02  3.58064941E+01  1.07937599E+00  6.49217805E+00
  34   34   34     Se   34  --   1.61017377E+02  3.76463305E+01 -8.04785533E-01  6.55438188E+00
  35   35   35     Se   34  --   1.95069910E+02  3.33714697E+01  1.15656677E+00  6.87615490E+00
  36   36   36     Se   34  --   1.63804897E+02  3.36993860E+01  1.49880462E+00  6.58653743E+00
  37   37   37     Se   34  --   1.87608161E+02  3.35943679E+01 -9.37194601E-01  6.93491906E+00
  38   38   38     Se   34  --   1.78871083E+02  3.40724223E+01  5.43666544E+00  6.57056184E+00
  39   39   39     Se   34  --   2.12226177E+02  3.67006494E+01 -4.01877365E+00  6.93011660E+00
  40   40   40     Se   34  --   1.93081092E+02  3.61441288E+01  1.37031284E-01  6.87522203E+00
  41   41   41     Ag   47  --   1.39977533E+02  4.61683259E+01  1.36590741E-01  1.86831457E+01
  42   42   42     Ag   47  --   1.34865814E+02  4.50364417E+01 -3.42752887E-01  1.86460073E+01
  43   43   43     Ag   47  --   1.41682459E+02  5.36511467E+01 -7.70780444E-01  1.86452897E+01
  44   44   44     Ag   47  --   1.46304288E+02  4.50219508E+01 -4.28084794E-02  1.87321688E+01
  45   45   45     Ag   47  --   1.34057763E+02  4.49738457E+01  2.09040676E-01  1.87265085E+01
  46   46   46     Ag   47  --   1.39209349E+02  4.49005146E+01 -5.88037478E-02  1.86235778E+01
  47   47   47     Ag   47  --   1.37111401E+02  4.50061743E+01  1.15029574E+00  1.87244293E+01
  48   48   48     Ag   47  --   1.29512761E+02  4.50303883E+01 -6.00638953E-02  1.86821632E+01
  49   49   49     Ag   47  --   1.50021167E+02  4.49538056E+01  1.15158068E-02  1.86475045E+01
  50   50   50     Ag   47  --   1.31999315E+02  4.49554675E+01  3.77085708E+00  1.86849059E+01
  51   51   51     Ag   47  --   1.32158849E+02  4.91730251E+01  5.57958405E-01  1.86287031E+01
  52   52   52     Ag   47  --   1.40711115E+02  4.48587450E+01  2.47532344E-01  1.86025252E+01
  53   53   53     Ag   47  --   1.43471065E+02  6.63260028E+01 -4.63845770E+00  1.86704100E+01
  54   54   54     Ag   47  --   1.41449286E+02  4.51140885E+01 -1.71062066E+00  1.86377193E+01
  55   55   55     Ag   47  --   1.34809723E+02  4.52269456E+01 -3.18794296E+00  1.86271430E+01
  56   56   56     Ag   47  --   1.38597976E+02  4.75830941E+01 -4.44718982E-01  1.86311756E+01
  57   57   57     Ag   47  --   1.39400562E+02  4.48913983E+01  3.23828851E-01  1.86594644E+01
  58   58   58     Ag   47  --   1.36865957E+02  4.49871736E+01 -2.44942785E-01  1.86531386E+01
  59   59   59     Ag   47  --   1.37765402E+02  4.54551614E+01 -3.09127437E+00  1.86783154E+01
  60   60   60     Ag   47  --   1.39837336E+02  4.50881000E+01 -2.43177433E-01  1.85801793E+01
------------------------------------------------------------------------------------------------
  Sum                            8.03443213E+03  1.68672495E+03 -2.80641621E-11  5.84000007E+02
```

The error bar is the root of the sum of the squares of the two changes in each element's mean. It covers the settings and the choice between these two functionals, and not the choice of how to divide space.

| Element | First run (e) | Lighter settings (e) | HSE06 (e) | ± |
| --- | --- | --- | --- | --- |
| Al | +2.162 | +2.161 | +2.138 | 0.024 |
| Ag | +0.344 | +0.350 | +0.342 | 0.010 |
| B | +1.558 | +1.552 | +1.545 | 0.009 |
| Se | -0.733 | -0.742 | -0.732 | 0.013 |
| S | -1.124 | -1.121 | -1.111 | 0.010 |

Hirshfeld's rule divides space otherwise. It shares the density at each point among the atoms in proportion to their free, neutral densities, and usually gives smaller charges. Here it was applied to the smooth valence density of the first run.

```
* Integrated atomic properties
# Integrable properties 1 to 4
# Id   cp   ncp   Name  Z   mult     Volume            Pop             Lap          electrons
  1    1    1      B    5   --   6.75108093E+01  5.00826206E+00  1.21467654E+00  2.99075269E+00
  2    2    2      B    5   --   7.60730057E+01  4.99112469E+00  1.14711696E+00  2.98112601E+00
  3    3    3      B    5   --   7.91505571E+01  4.97498208E+00  1.10140038E+00  2.96735540E+00
  4    4    4      B    5   --   7.37006388E+01  5.02008941E+00  1.29331016E+00  3.00073640E+00
  5    5    5      B    5   --   7.04727860E+01  4.99907206E+00  1.20697303E+00  2.98259553E+00
  6    6    6      B    5   --   6.76700885E+01  5.01510661E+00  1.19313410E+00  2.99197146E+00
  7    7    7      B    5   --   8.27883503E+01  4.96790803E+00  1.09241713E+00  2.96392485E+00
  8    8    8      B    5   --   7.87636986E+01  4.97166427E+00  1.11469903E+00  2.96598247E+00
  9    9    9      B    5   --   8.45262511E+01  4.97303124E+00  1.19571186E+00  2.95562919E+00
  10   10   10     B    5   --   6.79522907E+01  5.00374444E+00  1.20171384E+00  2.98527733E+00
  11   11   11     Al   13  --   1.51277212E+02  1.27593504E+01  2.28708463E+00  2.80887002E+00
  12   12   12     Al   13  --   1.38152545E+02  1.27280949E+01  2.37852735E+00  2.80789473E+00
  13   13   13     S    16  --   1.30704793E+02  1.58946664E+01 -6.64487675E-01  6.06337500E+00
  14   14   14     S    16  --   1.35665422E+02  1.61088055E+01 -6.95057892E-01  6.04988009E+00
  15   15   15     S    16  --   1.37220236E+02  1.59266176E+01 -2.80265234E-01  6.17101356E+00
  16   16   16     S    16  --   1.44277587E+02  1.61045709E+01 -3.39530372E-01  6.16052427E+00
  17   17   17     S    16  --   1.26558183E+02  1.63519099E+01 -6.56548982E-01  6.06860970E+00
  18   18   18     S    16  --   1.28789401E+02  1.65508787E+01 -7.18796602E-01  6.05945884E+00
  19   19   19     S    16  --   1.21659015E+02  1.59852982E+01 -5.71372257E-01  6.04665994E+00
  20   20   20     S    16  --   1.18282147E+02  1.57721115E+01 -9.23628964E-01  6.02689572E+00
  21   21   21     S    16  --   1.42094016E+02  1.60071976E+01 -7.77194762E-01  6.07839815E+00
  22   22   22     S    16  --   1.39354467E+02  1.59265484E+01 -6.97810543E-01  6.05671185E+00
  23   23   23     S    16  --   1.45057337E+02  1.61273892E+01 -8.27231290E-01  6.13473176E+00
  24   24   24     S    16  --   1.35249741E+02  1.60088603E+01 -2.76900185E-01  6.17535135E+00
  25   25   25     S    16  --   1.37921647E+02  1.63884339E+01 -7.39781922E-01  6.07533270E+00
  26   26   26     S    16  --   1.33221946E+02  1.58411392E+01 -6.25715432E-01  6.05026187E+00
  27   27   27     S    16  --   1.30972849E+02  1.59194941E+01 -7.35271589E-01  6.07108856E+00
  28   28   28     S    16  --   1.21043756E+02  1.59215536E+01 -5.21833803E-01  6.06910547E+00
  29   29   29     Se   34  --   1.63744352E+02  3.30664499E+01 -2.73534320E-01  6.21540349E+00
  30   30   30     Se   34  --   1.56178657E+02  4.15386429E+01 -6.80788867E-01  6.14569188E+00
  31   31   31     Se   34  --   1.53827262E+02  3.35607805E+01  4.18178993E-01  6.29364236E+00
  32   32   32     Se   34  --   1.44723700E+02  3.34197691E+01 -4.73066144E-03  6.15194308E+00
  33   33   33     Se   34  --   1.49146699E+02  3.43623119E+01  5.29678467E-01  6.23517553E+00
  34   34   34     Se   34  --   1.44458460E+02  3.61054294E+01  4.43840533E-02  6.17154992E+00
  35   35   35     Se   34  --   1.57460423E+02  3.52752343E+01 -1.79800018E-01  6.23078563E+00
  36   36   36     Se   34  --   1.45284230E+02  3.31537992E+01 -6.94236477E-02  6.18250806E+00
  37   37   37     Se   34  --   1.52286820E+02  3.48525395E+01 -2.76921257E-01  6.25339537E+00
  38   38   38     Se   34  --   1.59567372E+02  3.52786373E+01 -1.01099753E-01  6.14984691E+00
  39   39   39     Se   34  --   1.68438940E+02  3.34308363E+01 -2.73190632E-01  6.23709885E+00
  40   40   40     Se   34  --   1.57260858E+02  5.01096142E+01 -8.06714160E-01  6.14347749E+00
  41   41   41     Ag   47  --   1.51388402E+02  4.63703181E+01 -2.32369600E-01  1.88503920E+01
  42   42   42     Ag   47  --   1.47010745E+02  6.29416728E+01 -2.45705058E-01  1.88319854E+01
  43   43   43     Ag   47  --   1.54709514E+02  4.52486762E+01 -2.35140271E-01  1.88487177E+01
  44   44   44     Ag   47  --   1.53776564E+02  4.53800251E+01 -3.38971310E-01  1.88553628E+01
  45   45   45     Ag   47  --   1.41535549E+02  4.54915763E+01 -3.58939716E-01  1.88460896E+01
  46   46   46     Ag   47  --   1.55183276E+02  4.54865546E+01 -1.87949615E-01  1.88456715E+01
  47   47   47     Ag   47  --   1.45186669E+02  4.52703063E+01 -3.02360867E-01  1.88640173E+01
  48   48   48     Ag   47  --   1.39293540E+02  4.58539497E+01 -2.48557859E-01  1.88577824E+01
  49   49   49     Ag   47  --   1.63493082E+02  4.52696446E+01 -2.09604311E-01  1.88402548E+01
  50   50   50     Ag   47  --   1.43575193E+02  4.52766874E+01 -2.23976501E-01  1.88543901E+01
  51   51   51     Ag   47  --   1.43364208E+02  4.53527187E+01 -4.02739561E-01  1.88010916E+01
  52   52   52     Ag   47  --   1.55317420E+02  4.73136870E+01 -2.34142631E-01  1.88290163E+01
  53   53   53     Ag   47  --   1.55280755E+02  4.61302418E+01 -2.66458705E-01  1.88348092E+01
  54   54   54     Ag   47  --   1.53831466E+02  4.56157989E+01 -1.00280552E-01  1.88397135E+01
  55   55   55     Ag   47  --   1.47703846E+02  4.52946306E+01 -1.75176807E-01  1.88418023E+01
  56   56   56     Ag   47  --   1.53634946E+02  4.53601731E+01 -1.81459007E-01  1.88317673E+01
  57   57   57     Ag   47  --   1.53312827E+02  4.87876566E+01 -2.69370036E-01  1.88387744E+01
  58   58   58     Ag   47  --   1.48911911E+02  4.53540500E+01 -1.76880732E-01  1.88452555E+01
  59   59   59     Ag   47  --   1.50385790E+02  4.57269725E+01 -1.90311743E-01  1.88531913E+01
  60   60   60     Ag   47  --   1.59047873E+02  4.53467147E+01 -1.20980820E-01  1.88198821E+01
------------------------------------------------------------------------------------------------
  Sum                            8.03443213E+03  1.69927400E+03  2.82876821E-09  5.84000001E+02
```

critic2 took 52.4 s, reading the grids included, with 16 threads (Intel(R) Xeon(R) Processor).

| Element | Valence | Mean N | Hirshfeld charge (e) | Bader charge (e) |
| --- | --- | --- | --- | --- |
| Al | 3 | 2.808 | +0.192 | +2.162 |
| Ag | 19 | 18.842 | +0.158 | +0.344 |
| B | 3 | 2.979 | +0.021 | +1.558 |
| Se | 6 | 6.201 | -0.201 | -0.733 |
| S | 6 | 6.085 | -0.085 | -1.124 |

The nominal charges are oxidation states that were assumed with the composition, and not calculated, so they need not be this structure's. Against them the mean Bader charges are Al +2.16 for +3 (72%), Ag +0.34 for +1 (34%), B +1.56 for +3 (52%), Se -0.73 for -2 (37%) and S -1.12 for -2 (56%).

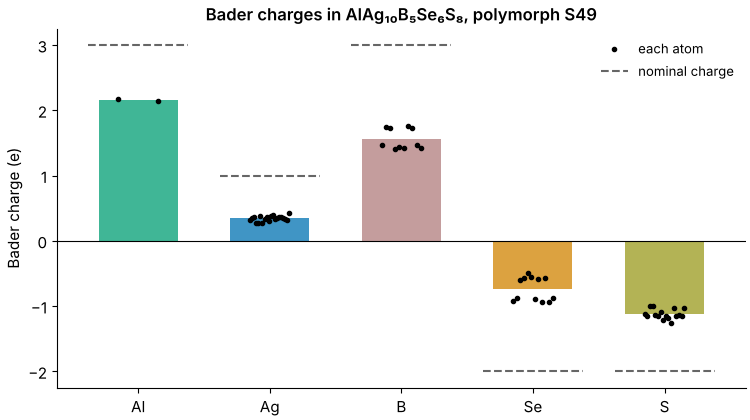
The Bader charge of each atom (dots) and each element's mean (bars), with the assumed nominal charges (dashed).

Neighbours are pairs with no third atom in the sphere that they span, and within 1.2 times either atom's nearest distance, with each distance scaled by the two covalent radii. A contact with under a fifth of the density of the densest one between the same elements is left out, as is one whose line dips twice. Along each pair's straight line the density of all electrons was interpolated, and its least value found. That lies close to the bond critical point of an unbent bond. It is low where closed shells touch, and higher where electrons are shared. Its place divides the distance into two radii.

| Pair | Distance (Å) | In the cell | Least density (e/Å³) | First radius (Å) | Second radius (Å) |
| --- | --- | --- | --- | --- | --- |
| B4–S4 | 1.768 | 1 | 1.121 | 0.53 | 1.24 |
| B2–S3 | 1.776 | 1 | 1.109 | 0.53 | 1.24 |
| B9–S12 | 1.779 | 1 | 1.111 | 0.53 | 1.25 |
| B8–S14 | 1.787 | 1 | 1.080 | 0.54 | 1.25 |
| B3–S6 | 1.790 | 1 | 1.066 | 0.54 | 1.25 |
| B7–S15 | 1.796 | 1 | 1.049 | 0.54 | 1.26 |
| B7–S13 | 1.799 | 1 | 1.061 | 0.54 | 1.26 |
| B3–S9 | 1.802 | 1 | 1.057 | 0.54 | 1.26 |
| B7–S11 | 1.802 | 1 | 1.042 | 0.54 | 1.26 |
| B8–S1 | 1.806 | 1 | 1.042 | 0.54 | 1.26 |
| B2–S5 | 1.815 | 1 | 1.024 | 0.54 | 1.27 |
| B2–S7 | 1.819 | 1 | 1.008 | 0.55 | 1.27 |
| B8–S2 | 1.833 | 1 | 1.005 | 0.55 | 1.28 |
| B3–S10 | 1.838 | 1 | 0.990 | 0.55 | 1.29 |
| B9–S10 | 1.855 | 1 | 0.944 | 0.56 | 1.30 |
| B4–S2 | 1.865 | 1 | 0.932 | 0.56 | 1.31 |
| B10–S5 | 1.892 | 1 | 0.895 | 0.57 | 1.32 |
| B10–S9 | 1.900 | 1 | 0.898 | 0.57 | 1.33 |
| B1–S15 | 1.903 | 1 | 0.891 | 0.57 | 1.33 |
| B5–S13 | 1.905 | 1 | 0.880 | 0.57 | 1.33 |
| B1–S16 | 1.906 | 1 | 0.866 | 0.57 | 1.33 |
| B6–S14 | 1.907 | 1 | 0.871 | 0.57 | 1.33 |
| B6–S7 | 1.925 | 1 | 0.852 | 0.58 | 1.35 |
| B1–S6 | 1.926 | 1 | 0.840 | 0.58 | 1.35 |
| B5–S1 | 1.930 | 1 | 0.827 | 0.58 | 1.35 |
| B6–S8 | 1.935 | 1 | 0.803 | 0.58 | 1.35 |
| B5–S16 | 1.950 | 1 | 0.812 | 0.58 | 1.36 |
| B10–S8 | 1.987 | 1 | 0.746 | 0.60 | 1.39 |
| B9–Se10 | 1.991 | 1 | 0.869 | 0.76 | 1.23 |
| B4–Se4 | 2.030 | 1 | 0.793 | 0.75 | 1.28 |
| B6–Se8 | 2.062 | 1 | 0.765 | 0.78 | 1.28 |
| B5–Se6 | 2.097 | 1 | 0.712 | 0.80 | 1.30 |
| B1–Se2 | 2.102 | 1 | 0.700 | 0.78 | 1.32 |
| B10–Se12 | 2.103 | 1 | 0.711 | 0.80 | 1.30 |
| Al2–Se1 | 2.343 | 1 | 0.429 | 0.84 | 1.50 |
| Al1–Se11 | 2.372 | 1 | 0.411 | 0.85 | 1.52 |
| Al2–Se12 | 2.388 | 1 | 0.399 | 0.86 | 1.53 |
| Al1–Se9 | 2.402 | 1 | 0.385 | 0.86 | 1.54 |
| Al1–Se7 | 2.407 | 1 | 0.383 | 0.87 | 1.54 |
| Al2–Se2 | 2.427 | 1 | 0.379 | 0.87 | 1.55 |
| Al1–S11 | 2.303 | 1 | 0.395 | 0.85 | 1.45 |
| Al2–S8 | 2.377 | 1 | 0.341 | 0.86 | 1.52 |
| Ag1–Se5 | 2.521 | 1 | 0.460 | 1.24 | 1.29 |
| Ag9–Se3 | 2.553 | 1 | 0.428 | 1.23 | 1.33 |
| Ag2–Se7 | 2.564 | 1 | 0.419 | 1.23 | 1.33 |
| Ag4–Se2 | 2.567 | 1 | 0.418 | 1.23 | 1.33 |
| Ag17–Se10 | 2.568 | 1 | 0.419 | 1.23 | 1.34 |
| Ag7–Se1 | 2.569 | 1 | 0.413 | 1.26 | 1.31 |
| Ag4–Se3 | 2.587 | 1 | 0.393 | 1.27 | 1.32 |
| Ag6–Se3 | 2.590 | 1 | 0.402 | 1.24 | 1.35 |
| Ag16–Se5 | 2.596 | 1 | 0.391 | 1.25 | 1.35 |
| Ag11–Se9 | 2.601 | 1 | 0.389 | 1.25 | 1.35 |
| Ag16–Se7 | 2.601 | 1 | 0.391 | 1.25 | 1.35 |
| Ag13–Se10 | 2.604 | 1 | 0.389 | 1.25 | 1.35 |
| Ag9–Se6 | 2.605 | 1 | 0.386 | 1.25 | 1.35 |
| Ag7–Se6 | 2.607 | 1 | 0.390 | 1.25 | 1.36 |
| Ag5–Se4 | 2.611 | 1 | 0.385 | 1.25 | 1.36 |
| Ag19–Se3 | 2.612 | 1 | 0.376 | 1.25 | 1.36 |
| Ag10–Se11 | 2.614 | 1 | 0.379 | 1.25 | 1.36 |
| Ag3–Se11 | 2.617 | 1 | 0.380 | 1.26 | 1.36 |
| Ag15–Se5 | 2.618 | 1 | 0.381 | 1.26 | 1.36 |
| Ag13–Se9 | 2.630 | 1 | 0.370 | 1.26 | 1.37 |
| Ag17–Se7 | 2.635 | 1 | 0.367 | 1.26 | 1.37 |
| Ag2–Se6 | 2.638 | 1 | 0.358 | 1.27 | 1.37 |
| Ag12–Se5 | 2.643 | 1 | 0.355 | 1.27 | 1.37 |
| Ag4–Se4 | 2.650 | 1 | 0.349 | 1.27 | 1.38 |
| Ag5–Se1 | 2.655 | 1 | 0.359 | 1.27 | 1.38 |
| Ag14–Se8 | 2.660 | 1 | 0.349 | 1.28 | 1.38 |
| Ag10–Se8 | 2.667 | 1 | 0.342 | 1.28 | 1.39 |
| Ag8–Se6 | 2.673 | 1 | 0.343 | 1.28 | 1.39 |
| Ag19–Se5 | 2.683 | 1 | 0.330 | 1.31 | 1.37 |
| Ag18–Se9 | 2.715 | 1 | 0.315 | 1.30 | 1.41 |
| Ag18–Se12 | 2.726 | 1 | 0.305 | 1.31 | 1.42 |
| Ag20–Se3 | 2.728 | 1 | 0.299 | 1.31 | 1.42 |
| Ag8–Se4 | 2.731 | 1 | 0.303 | 1.31 | 1.42 |
| Ag17–Se12 | 2.742 | 1 | 0.298 | 1.32 | 1.43 |
| Ag19–Se10 | 2.751 | 1 | 0.291 | 1.32 | 1.43 |
| Ag13–Se8 | 2.763 | 1 | 0.286 | 1.33 | 1.44 |
| Ag8–Se8 | 2.764 | 1 | 0.289 | 1.33 | 1.44 |
| Ag10–Se4 | 2.838 | 1 | 0.246 | 1.36 | 1.48 |
| Ag6–Se11 | 2.845 | 1 | 0.246 | 1.37 | 1.48 |
| Ag20–Se1 | 2.848 | 1 | 0.245 | 1.37 | 1.48 |
| Ag11–Se5 | 2.897 | 1 | 0.219 | 1.39 | 1.51 |
| Ag14–Se7 | 2.903 | 1 | 0.218 | 1.39 | 1.51 |
| Ag20–Se11 | 2.907 | 1 | 0.209 | 1.40 | 1.51 |
| Ag3–Se4 | 2.994 | 1 | 0.179 | 1.44 | 1.56 |
| Ag19–Se2 | 3.119 | 1 | 0.142 | 1.50 | 1.62 |
| Ag1–S3 | 2.412 | 1 | 0.512 | 1.18 | 1.23 |
| Ag12–S12 | 2.505 | 1 | 0.432 | 1.23 | 1.28 |
| Ag18–S12 | 2.540 | 1 | 0.390 | 1.24 | 1.30 |
| Ag12–S11 | 2.556 | 1 | 0.381 | 1.25 | 1.30 |
| Ag15–S16 | 2.574 | 1 | 0.378 | 1.24 | 1.34 |
| Ag7–S14 | 2.581 | 1 | 0.364 | 1.26 | 1.32 |
| Ag14–S16 | 2.595 | 1 | 0.357 | 1.25 | 1.35 |
| Ag3–S3 | 2.596 | 1 | 0.352 | 1.27 | 1.32 |
| Ag3–S4 | 2.602 | 1 | 0.359 | 1.25 | 1.35 |
| Ag2–S7 | 2.603 | 1 | 0.348 | 1.28 | 1.33 |
| Ag15–S10 | 2.613 | 1 | 0.339 | 1.28 | 1.33 |
| Ag8–S5 | 2.619 | 1 | 0.342 | 1.28 | 1.34 |
| Ag6–S8 | 2.620 | 1 | 0.338 | 1.26 | 1.36 |
| Ag11–S1 | 2.639 | 1 | 0.320 | 1.27 | 1.37 |
| Ag20–S12 | 2.696 | 1 | 0.280 | 1.32 | 1.37 |
| Ag9–S4 | 2.698 | 1 | 0.277 | 1.32 | 1.38 |
| Ag11–S4 | 2.698 | 1 | 0.295 | 1.32 | 1.38 |
| Ag20–S7 | 2.709 | 1 | 0.280 | 1.30 | 1.41 |
| Ag16–S15 | 2.711 | 1 | 0.271 | 1.33 | 1.38 |
| Ag6–S2 | 2.720 | 1 | 0.274 | 1.33 | 1.39 |
| Ag17–S13 | 2.767 | 1 | 0.246 | 1.36 | 1.41 |
| Ag5–S6 | 2.831 | 1 | 0.224 | 1.36 | 1.47 |
| Ag11–B4 | 2.458 | 1 | 0.310 | 1.38 | 1.08 |
| Ag16–Ag18 | 2.822 | 1 | 0.230 | 1.41 | 1.41 |
| Ag14–Ag17 | 2.826 | 1 | 0.220 | 1.38 | 1.44 |
| Ag7–Ag9 | 2.841 | 1 | 0.219 | 1.42 | 1.42 |
| Ag14–Ag2 | 2.860 | 1 | 0.204 | 1.43 | 1.43 |
| Ag5–Ag7 | 2.884 | 1 | 0.205 | 1.44 | 1.44 |
| Ag2–Ag3 | 2.895 | 1 | 0.191 | 1.45 | 1.45 |
| Ag5–Ag8 | 2.903 | 1 | 0.194 | 1.45 | 1.45 |
| Ag1–Ag19 | 2.909 | 1 | 0.195 | 1.45 | 1.45 |
| Ag10–Ag8 | 2.909 | 1 | 0.189 | 1.45 | 1.45 |
| Ag1–Ag18 | 2.913 | 1 | 0.190 | 1.46 | 1.46 |
| Ag10–Ag6 | 2.929 | 1 | 0.181 | 1.46 | 1.46 |
| Ag15–Ag19 | 2.944 | 1 | 0.180 | 1.47 | 1.47 |
| Ag1–Ag15 | 2.975 | 1 | 0.180 | 1.49 | 1.49 |
| Ag20–Ag7 | 2.982 | 1 | 0.167 | 1.49 | 1.49 |
| Ag4–Ag5 | 2.984 | 1 | 0.172 | 1.49 | 1.49 |
| Ag13–Ag14 | 2.986 | 1 | 0.162 | 1.49 | 1.49 |
| Ag10–Ag3 | 3.087 | 1 | 0.145 | 1.54 | 1.54 |
| Ag19–Ag4 | 3.093 | 1 | 0.145 | 1.55 | 1.55 |
| Ag10–Ag11 | 3.105 | 1 | 0.130 | 1.55 | 1.55 |
| Ag4–Ag6 | 3.176 | 1 | 0.130 | 1.59 | 1.59 |
| Ag12–Ag19 | 3.188 | 1 | 0.121 | 1.59 | 1.59 |
| Ag1–Ag16 | 3.194 | 1 | 0.136 | 1.60 | 1.60 |
| Ag7–Ag8 | 3.199 | 1 | 0.126 | 1.60 | 1.60 |
| Ag12–Ag13 | 3.219 | 1 | 0.106 | 1.61 | 1.61 |
| Ag11–Ag15 | 3.263 | 1 | 0.103 | 1.63 | 1.63 |
| Al2–Ag5 | 2.957 | 1 | 0.161 | 1.30 | 1.66 |

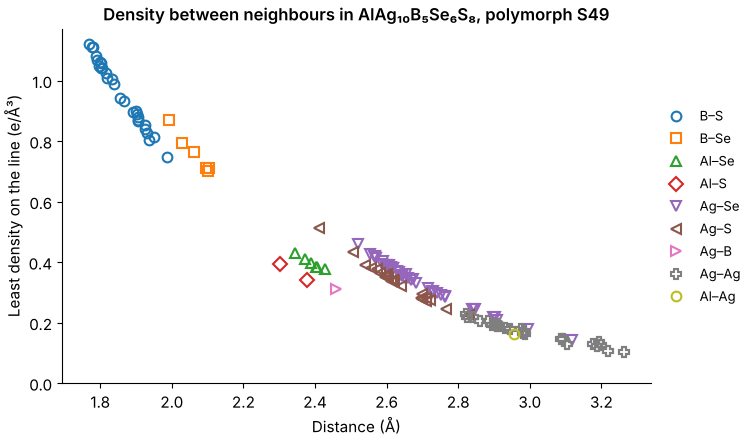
The least electron density on the straight line between each pair of neighbours, against their distance.

This is the density in e/Å³ along the densest contact of each pair of elements, against the share of the way from the first atom to the second.

| Share | B–S, 1.77 Å | B–Se, 1.99 Å | Al–Se, 2.34 Å | Al–S, 2.30 Å | Ag–Se, 2.52 Å | Ag–S, 2.41 Å | Ag–B, 2.46 Å | Ag–Ag, 2.82 Å | Al–Ag, 2.96 Å |
| --- | --- | --- | --- | --- | --- | --- | --- | --- | --- |
| 0.15 | 4.69 | 2.9 | 11.5 | 12.2 | 18.2 | 19.5 | 18.7 | 15.3 | 4.38 |
| 0.20 | 1.74 | 1.19 | 3.42 | 3.7 | 10.8 | 12 | 11.5 | 7.78 | 0.98 |
| 0.25 | 1.19 | 0.919 | 1.12 | 1.2 | 5.1 | 6.05 | 5.73 | 3.3 | 0.328 |
| 0.30 | 1.12 | 0.88 | 0.543 | 0.54 | 2.29 | 2.79 | 2.66 | 1.43 | 0.206 |
| 0.35 | 1.14 | 0.87 | 0.432 | 0.4 | 1.12 | 1.35 | 1.29 | 0.687 | 0.177 |
| 0.40 | 1.18 | 0.871 | 0.448 | 0.411 | 0.654 | 0.761 | 0.701 | 0.384 | 0.165 |
| 0.45 | 1.23 | 0.892 | 0.503 | 0.473 | 0.489 | 0.549 | 0.444 | 0.264 | 0.161 |
| 0.50 | 1.29 | 0.948 | 0.582 | 0.569 | 0.462 | 0.515 | 0.341 | 0.23 | 0.172 |
| 0.55 | 1.37 | 1.04 | 0.69 | 0.703 | 0.511 | 0.583 | 0.311 | 0.26 | 0.21 |
| 0.60 | 1.46 | 1.2 | 0.837 | 0.876 | 0.624 | 0.725 | 0.322 | 0.376 | 0.303 |
| 0.65 | 1.56 | 1.52 | 1.04 | 1.08 | 0.807 | 0.926 | 0.364 | 0.673 | 0.531 |
| 0.70 | 1.8 | 2.46 | 1.43 | 1.3 | 1.12 | 1.16 | 0.427 | 1.41 | 1.11 |
| 0.75 | 2.94 | 5.69 | 2.64 | 1.54 | 1.92 | 1.41 | 0.499 | 3.27 | 2.66 |
| 0.80 | 8.08 | 17 | 7.71 | 2.47 | 5.31 | 2.08 | 0.602 | 7.77 | 6.67 |
| 0.85 | 27.7 | 51 | 28.9 | 8.93 | 21.4 | 7.12 | 1.16 | 15.3 | 14.3 |

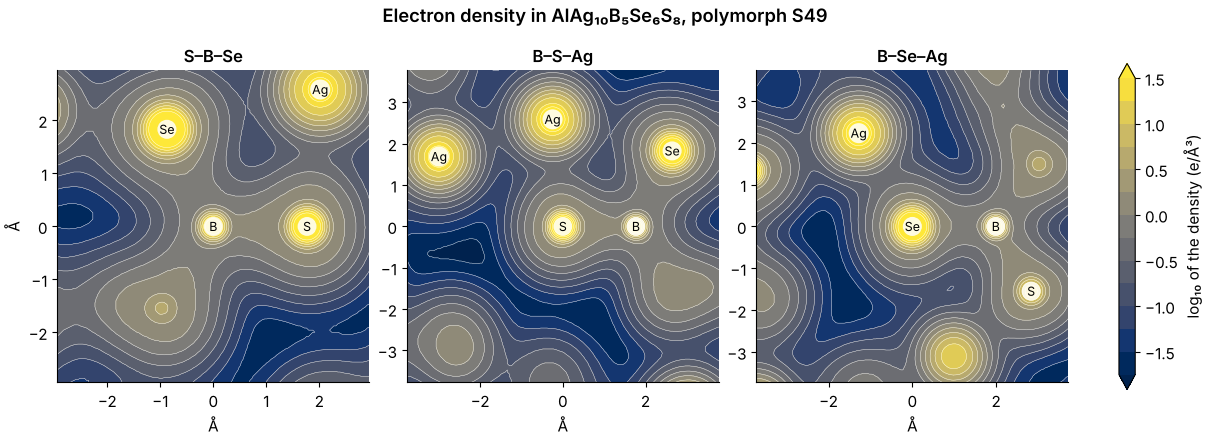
The density of all electrons in planes through S–B–Se, B–S–Ag and B–Se–Ag, with contours a quarter of a decade apart. Atoms within 0.35 Å of a plane are labelled.

The electron localisation function, ELF, is near 1 where electrons pair, 0.5 in a uniform gas, and near 0 between closed shells. It was found from the smooth valence orbitals on a grid of 60×70×72 points, so it is only qualitative near a nucleus, and means nothing inside the cores. These are its values along the same lines.

| Share | B–S | B–Se | Al–Se | Al–S | Ag–Se | Ag–S | Ag–B | Ag–Ag | Al–Ag |
| --- | --- | --- | --- | --- | --- | --- | --- | --- | --- |
| 0.25 | 0.71 | 0.75 | 0.62 | 0.54 | 0.56 | 0.58 | 0.59 | 0.55 | 0.24 |
| 0.30 | 0.83 | 0.86 | 0.78 | 0.74 | 0.44 | 0.47 | 0.50 | 0.42 | 0.35 |
| 0.35 | 0.88 | 0.90 | 0.85 | 0.84 | 0.29 | 0.30 | 0.37 | 0.31 | 0.40 |
| 0.40 | 0.90 | 0.92 | 0.88 | 0.88 | 0.20 | 0.18 | 0.26 | 0.23 | 0.38 |
| 0.45 | 0.91 | 0.91 | 0.88 | 0.90 | 0.23 | 0.18 | 0.21 | 0.17 | 0.31 |
| 0.50 | 0.90 | 0.90 | 0.88 | 0.91 | 0.39 | 0.34 | 0.23 | 0.14 | 0.23 |
| 0.55 | 0.89 | 0.89 | 0.88 | 0.92 | 0.59 | 0.60 | 0.31 | 0.16 | 0.19 |
| 0.60 | 0.85 | 0.86 | 0.87 | 0.92 | 0.74 | 0.81 | 0.44 | 0.21 | 0.20 |
| 0.65 | 0.80 | 0.82 | 0.85 | 0.91 | 0.80 | 0.88 | 0.54 | 0.29 | 0.25 |
| 0.70 | 0.69 | 0.77 | 0.82 | 0.89 | 0.80 | 0.89 | 0.54 | 0.41 | 0.37 |
| 0.75 | 0.52 | 0.68 | 0.75 | 0.83 | 0.76 | 0.85 | 0.44 | 0.54 | 0.52 |

| Pair | Mean ELF where the density is least |
| --- | --- |
| B–S | 0.82 |
| B–Se | 0.89 |
| Al–Se | 0.87 |
| Al–S | 0.83 |
| Ag–Se | 0.23 |
| Ag–S | 0.19 |
| Ag–B | 0.34 |
| Ag–Ag | 0.11 |
| Al–Ag | 0.33 |

Only the outer shell of Al and B counts in this ELF, which raises it beside those elements even where a bond is ionic. A high value there doesn't show covalent bonding.

Its maxima above 0.6 that lie over 0.45 Å from every nucleus mark bonding pairs, lone pairs, or the closed outer shell of an anion or a cation. One this close to a heavy atom can lie inside its core. In a void with almost no density the function is unreliable. Those over 0.5 Å beyond the nearest atom's covalent radius aren't listed. This is the highest beside each site.

| Nearest site | ELF | Fractional position | Distance (Å) | Next nearest | Its distance (Å) |
| --- | --- | --- | --- | --- | --- |
| S5 | 0.95 | 0.133 0.271 0.333 | 0.86 | B2 | 2.32 |
| S13 | 0.95 | 0.650 0.257 0.819 | 0.85 | B7 | 2.30 |
| S14 | 0.95 | 0.583 0.200 0.708 | 0.86 | B8 | 2.30 |
| S9 | 0.95 | 0.417 0.929 0.319 | 0.89 | B3 | 2.31 |
| S10 | 0.94 | 0.167 0.800 0.264 | 0.84 | B3 | 2.28 |
| S6 | 0.94 | 0.117 0.229 0.167 | 0.87 | B3 | 2.33 |
| S2 | 0.94 | 0.667 0.800 0.750 | 0.82 | B8 | 2.30 |
| S4 | 0.94 | 0.917 0.571 0.778 | 0.84 | B4 | 2.26 |
| S15 | 0.94 | 0.850 0.371 0.069 | 0.86 | B7 | 2.22 |
| S1 | 0.94 | 0.833 0.929 0.889 | 0.89 | B8 | 2.28 |
| S8 | 0.93 | 0.583 0.143 0.389 | 0.90 | Al2 | 1.52 |
| Se2 | 0.93 | 0.733 0.043 0.139 | 0.81 | B1 | 2.52 |
| S7 | 0.93 | 0.433 0.386 0.514 | 0.77 | Ag20 | 1.98 |
| B3 | 0.93 | 0.200 0.943 0.208 | 0.82 | S10 | 1.04 |
| B1 | 0.93 | 0.017 0.143 0.125 | 0.90 | S6 | 1.04 |
| S16 | 0.93 | 0.017 0.000 0.986 | 0.76 | Ag15 | 1.82 |
| B6 | 0.93 | 0.550 0.143 0.611 | 0.95 | S14 | 0.99 |
| B8 | 0.93 | 0.717 0.943 0.694 | 0.81 | S2 | 1.05 |
| B10 | 0.92 | 0.350 0.071 0.333 | 0.93 | S9 | 0.98 |
| B2 | 0.92 | 0.317 0.343 0.472 | 0.87 | S7 | 0.98 |
| B7 | 0.92 | 0.717 0.300 0.903 | 0.84 | S13 | 0.96 |
| Se1 | 0.92 | 0.833 0.400 0.264 | 0.82 | Ag1 | 2.65 |
| S11 | 0.92 | 0.533 0.514 0.861 | 1.05 | Al1 | 1.27 |
| B4 | 0.92 | 0.817 0.814 0.681 | 0.81 | S2 | 1.07 |
| B9 | 0.92 | 0.317 0.814 0.194 | 0.82 | S10 | 1.06 |
| Se4 | 0.92 | 0.083 0.843 0.500 | 0.85 | Ag3 | 2.37 |
| B5 | 0.92 | 0.800 0.186 0.861 | 0.89 | S13 | 1.02 |
| S3 | 0.92 | 0.150 0.571 0.431 | 0.75 | Ag3 | 1.97 |
| S12 | 0.91 | 0.400 0.571 0.264 | 0.82 | Ag18 | 2.26 |
| Se12 | 0.91 | 0.450 0.243 0.125 | 0.84 | Ag17 | 1.90 |
| Se10 | 0.91 | 0.617 0.871 0.069 | 0.87 | Ag19 | 2.01 |
| Al2 | 0.90 | 0.717 0.143 0.222 | 1.18 | Se2 | 1.25 |
| Se8 | 0.90 | 0.400 0.957 0.708 | 0.84 | Ag13 | 2.17 |
| Se11 | 0.90 | 0.500 0.586 0.569 | 0.83 | Ag20 | 2.15 |
| Al1 | 0.90 | 0.367 0.443 0.847 | 1.15 | Se7 | 1.28 |
| Se5 | 0.90 | 0.933 0.700 0.972 | 0.83 | Ag11 | 2.10 |
| Se6 | 0.89 | 0.050 0.271 0.694 | 0.79 | Ag2 | 1.87 |
| Se7 | 0.89 | 0.217 0.371 0.931 | 0.81 | Ag16 | 1.83 |
| Se9 | 0.88 | 0.333 0.757 0.903 | 0.85 | Ag13 | 1.80 |
| Se3 | 0.88 | 0.667 0.657 0.403 | 0.82 | Ag20 | 2.02 |
| Ag11 | 0.63 | 0.017 0.743 0.806 | 0.54 | B4 | 2.10 |
| Ag1 | 0.63 | 0.983 0.571 0.278 | 0.50 | S3 | 2.16 |
| Ag8 | 0.63 | 0.117 0.114 0.542 | 0.51 | S5 | 2.11 |
| Ag15 | 0.63 | 0.067 0.829 0.097 | 0.52 | S10 | 2.11 |
| Ag2 | 0.63 | 0.167 0.314 0.708 | 0.53 | Se6 | 2.14 |
| Ag7 | 0.62 | 0.817 0.314 0.556 | 0.52 | Se6 | 2.23 |
| Ag9 | 0.62 | 0.850 0.457 0.611 | 0.52 | Se6 | 2.21 |
| Ag6 | 0.62 | 0.567 0.886 0.500 | 0.51 | S8 | 2.11 |
| Ag13 | 0.62 | 0.450 0.886 0.847 | 0.51 | Se8 | 2.26 |
| Ag10 | 0.62 | 0.300 0.886 0.611 | 0.52 | Se8 | 2.19 |
| Ag17 | 0.62 | 0.417 0.186 0.000 | 0.52 | Se7 | 2.14 |
| Ag16 | 0.62 | 0.117 0.443 0.986 | 0.53 | Se7 | 2.14 |
| Ag19 | 0.62 | 0.817 0.771 0.167 | 0.53 | Se5 | 2.34 |
| Ag12 | 0.62 | 0.633 0.600 0.028 | 0.51 | S11 | 2.09 |
| Ag18 | 0.62 | 0.300 0.543 0.167 | 0.53 | S12 | 2.11 |
| Ag5 | 0.62 | 0.967 0.129 0.361 | 0.54 | S6 | 2.35 |
| Ag4 | 0.62 | 0.850 0.914 0.333 | 0.51 | Se2 | 2.07 |
| Ag20 | 0.62 | 0.550 0.514 0.389 | 0.51 | S12 | 2.20 |
| Ag3 | 0.62 | 0.150 0.586 0.597 | 0.52 | S4 | 2.22 |
| Ag14 | 0.62 | 0.283 0.143 0.889 | 0.55 | Se7 | 2.36 |

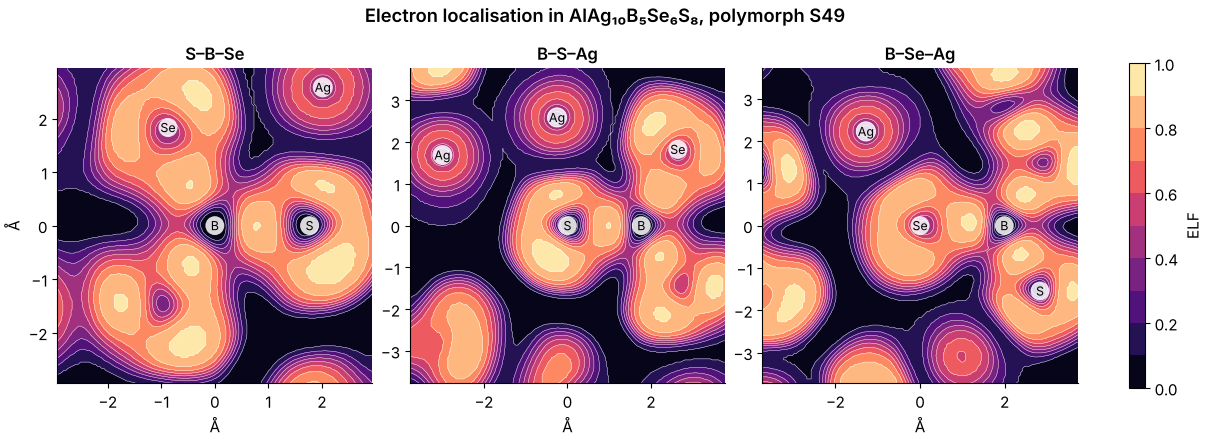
The electron localisation function of the valence electrons in planes through S–B–Se, B–S–Ag and B–Se–Ag. Atoms within 0.35 Å of a plane are labelled, and values inside their cores mean nothing. Any specks or ragged edges where the density is low are numerical noise.

VASP averages an electron's electrostatic energy in the smooth density over a small sphere round each nucleus. Between atoms of one element, a lower energy tends to bind the core electrons more tightly. It isn't a core level, which also feels exchange and correlation, and the true shape of the atom's own shells inside its sphere. So calculated core levels can split by more or less. These are VASP's values in eV, with the atoms in order of atomic number.

```
 average (electrostatic) potential at core
       1 -30.6339       2 -30.4956       3 -30.7287       4 -30.6854       5 -30.7222
       6 -30.8271       7 -30.3934       8 -30.8468       9 -30.6669      10 -30.7619
      11 -79.2580      12 -79.6140      13-140.9106      14-141.0257      15-140.2850
      16-140.2735      17-140.7459      18-140.8332      19-141.0482      20-141.3689
      21-140.5747      22-140.9823      23-140.3407      24-140.1717      25-140.4687
      26-140.9900      27-140.4786      28-140.9488      29 -58.1043      30 -58.2613
      31 -57.6615      32 -58.7462      33 -58.1273      34 -58.3277      35 -58.0540
      36 -58.2819      37 -57.9064      38 -58.3925      39 -57.8301      40 -58.1777
      41 -95.1174      42 -94.8496      43 -94.6298      44 -94.9432      45 -95.2223
      46 -94.6339      47 -95.1139      48 -94.9656      49 -94.6543      50 -94.9309
      51 -95.1652      52 -94.5415      53 -94.8024      54 -94.9044      55 -94.9423
      56 -94.6856      57 -94.7584      58 -94.7082      59 -94.7292      60 -94.4606
```

| Site | Energy at the core (eV) | Below the element's mean (eV) | Madelung potential of the Bader charges (V) | Of the nominal charges (V) |
| --- | --- | --- | --- | --- |
| Al1 | -79.258 | -0.18 | -17.11 | -28.01 |
| Al2 | -79.614 | +0.18 | -14.29 | -21.91 |
| Ag1 | -95.117 | +0.28 | -4.62 | -11.24 |
| Ag2 | -94.850 | +0.01 | -3.55 | -9.99 |
| Ag3 | -94.630 | -0.21 | -4.53 | -10.75 |
| Ag4 | -94.943 | +0.11 | -2.42 | -8.00 |
| Ag5 | -95.222 | +0.38 | -0.86 | -4.08 |
| Ag6 | -94.634 | -0.20 | -4.81 | -10.50 |
| Ag7 | -95.114 | +0.28 | -2.52 | -7.29 |
| Ag8 | -94.966 | +0.13 | -1.98 | -6.03 |
| Ag9 | -94.654 | -0.18 | -4.63 | -12.03 |
| Ag10 | -94.931 | +0.09 | -2.55 | -8.09 |
| Ag11 | -95.165 | +0.33 | -3.11 | -8.26 |
| Ag12 | -94.541 | -0.30 | -5.35 | -13.53 |
| Ag13 | -94.802 | -0.04 | -3.09 | -9.73 |
| Ag14 | -94.904 | +0.07 | -3.12 | -8.35 |
| Ag15 | -94.942 | +0.10 | -4.79 | -10.18 |
| Ag16 | -94.686 | -0.15 | -5.34 | -13.12 |
| Ag17 | -94.758 | -0.08 | -3.29 | -10.42 |
| Ag18 | -94.708 | -0.13 | -3.78 | -9.48 |
| Ag19 | -94.729 | -0.11 | -3.97 | -12.09 |
| Ag20 | -94.461 | -0.38 | -6.06 | -13.38 |
| B1 | -30.634 | -0.04 | -15.50 | -30.18 |
| B2 | -30.496 | -0.18 | -17.70 | -29.96 |
| B3 | -30.729 | +0.05 | -17.85 | -28.81 |
| B4 | -30.685 | +0.01 | -13.68 | -28.38 |
| B5 | -30.722 | +0.05 | -14.93 | -30.82 |
| B6 | -30.827 | +0.15 | -14.26 | -28.46 |
| B7 | -30.393 | -0.28 | -18.19 | -32.03 |
| B8 | -30.847 | +0.17 | -16.89 | -27.85 |
| B9 | -30.667 | -0.01 | -15.32 | -31.10 |
| B10 | -30.762 | +0.09 | -14.08 | -27.34 |
| Se1 | -58.104 | -0.05 | +8.62 | +17.21 |
| Se2 | -58.261 | +0.11 | +10.94 | +22.22 |
| Se3 | -57.661 | -0.49 | +3.31 | +12.91 |
| Se4 | -58.746 | +0.59 | +7.70 | +23.39 |
| Se5 | -58.127 | -0.03 | +2.64 | +12.42 |
| Se6 | -58.328 | +0.17 | +6.49 | +19.87 |
| Se7 | -58.054 | -0.10 | +8.28 | +16.03 |
| Se8 | -58.282 | +0.13 | +6.84 | +20.58 |
| Se9 | -57.906 | -0.25 | +8.84 | +16.72 |
| Se10 | -58.392 | +0.24 | +6.78 | +19.20 |
| Se11 | -57.830 | -0.33 | +8.20 | +15.38 |
| Se12 | -58.178 | +0.02 | +11.13 | +21.89 |
| S1 | -140.911 | +0.20 | +13.86 | +25.96 |
| S2 | -141.026 | +0.31 | +14.38 | +27.01 |
| S3 | -140.285 | -0.43 | +9.62 | +20.11 |
| S4 | -140.274 | -0.44 | +9.54 | +19.91 |
| S5 | -140.746 | +0.03 | +14.21 | +27.83 |
| S6 | -140.833 | +0.12 | +13.36 | +25.91 |
| S7 | -141.048 | +0.33 | +13.65 | +26.17 |
| S8 | -141.369 | +0.65 | +16.39 | +30.01 |
| S9 | -140.575 | -0.14 | +13.79 | +26.43 |
| S10 | -140.982 | +0.27 | +13.73 | +26.37 |
| S11 | -140.341 | -0.37 | +14.24 | +20.86 |
| S12 | -140.172 | -0.54 | +9.78 | +19.72 |
| S13 | -140.469 | -0.25 | +14.30 | +24.94 |
| S14 | -140.990 | +0.27 | +14.08 | +26.96 |
| S15 | -140.479 | -0.24 | +13.48 | +23.47 |
| S16 | -140.949 | +0.23 | +11.80 | +24.75 |

The Madelung potentials are Ewald sums over point charges at the other nuclei. A higher one binds electrons more tightly, but it leaves out the atom's own charge and the shapes of its neighbours, so it need not follow small shifts. Their energy, E = ½ Σ qV, is -5.43 eV per atom with the Bader charges and -20.50 with the nominal ones.

## Thermal expansion and heat capacity of polymorph S49

The phonons here are calculated in the learned interatomic potential that was used for the structure search.

A harmonic crystal doesn't expand. A real one does because its frequencies change with strain, so that straining it can lower the phonons' free energy at the cost of some elastic energy. Two routes are taken. The first expands to first order about the static structure, which gives every direction. The second finds the least of the free energy over several volumes, which also gives the bulk modulus against temperature, but it keeps the static shape of the cell at each volume. Neither includes the change of frequency that the phonons' own amplitudes bring.

### Polymorph S49

The structure (P1, 60 atoms) was taken from DFT and relaxed again in the learned potential, since phonons need a structure at rest in the forces that are used. Its volume went from 19.843 to 19.617 Å³ per atom, a change of −1.1%, and the furthest that an atom moved within the cell was 0.304 Å. The conventional cell is then a = 9.699, b = 10.971 and c = 12.035 Å, with α = 70.4°, β = 81.9° and γ = 78.1°.

The force constants come from moving each of the 60 atoms of the primitive cell by ±0.02 Å along three axes, in a supercell of 2160 atoms whose shortest repeat is 37.7 Å. On a mesh of 8×6×6 wave vectors, which avoids Γ, the frequencies reach 28.73 THz and average 7.43 THz. The lowest is 0.13 THz, so none is imaginary.

The mesh's modes are spread as follows, per atom of the crystal. Each mode is divided among the elements by their shares of its kinetic energy.

| Frequency (THz) | All | B | Al | S | Se | Ag |
| --- | --- | --- | --- | --- | --- | --- |
| 0.00 to 0.96 | 0.1804 | 0.0011 | 0.0007 | 0.0080 | 0.0219 | 0.1487 |
| 0.96 to 1.92 | 0.4713 | 0.0030 | 0.0021 | 0.0235 | 0.0652 | 0.3774 |
| 1.92 to 2.87 | 0.3466 | 0.0049 | 0.0052 | 0.0380 | 0.0668 | 0.2318 |
| 2.87 to 3.83 | 0.2465 | 0.0080 | 0.0060 | 0.0667 | 0.0627 | 0.1030 |
| 3.83 to 4.79 | 0.1980 | 0.0066 | 0.0044 | 0.0574 | 0.0901 | 0.0396 |
| 4.79 to 5.75 | 0.2691 | 0.0069 | 0.0022 | 0.0697 | 0.1366 | 0.0538 |
| 5.75 to 6.71 | 0.2218 | 0.0085 | 0.0011 | 0.0834 | 0.0925 | 0.0363 |
| 6.71 to 7.66 | 0.0995 | 0.0076 | 0.0051 | 0.0586 | 0.0245 | 0.0037 |
| 7.66 to 8.62 | 0.1097 | 0.0084 | 0.0045 | 0.0803 | 0.0132 | 0.0033 |
| 8.62 to 9.58 | 0.0403 | 0.0050 | 0.0016 | 0.0310 | 0.0019 | 0.0007 |
| 9.58 to 10.54 | 0.0978 | 0.0085 | 0.0275 | 0.0511 | 0.0098 | 0.0010 |
| 10.54 to 11.49 | 0.1022 | 0.0255 | 0.0170 | 0.0527 | 0.0066 | 0.0004 |
| 11.49 to 12.45 | 0.0833 | 0.0388 | 0.0016 | 0.0404 | 0.0023 | 0.0002 |
| 12.45 to 13.41 | 0.0667 | 0.0225 | 0.0198 | 0.0211 | 0.0033 | 0.0001 |
| 13.41 to 14.37 | 0.0333 | 0.0049 | 0.0004 | 0.0279 | 0.0001 | 0.0000 |
| 14.37 to 15.33 | 0.0333 | 0.0024 | 0.0004 | 0.0305 | 0.0001 | 0.0000 |
| 17.24 to 18.20 | 0.0333 | 0.0289 | 0.0002 | 0.0035 | 0.0007 | 0.0000 |
| 18.20 to 19.16 | 0.0333 | 0.0286 | 0.0001 | 0.0040 | 0.0007 | 0.0000 |
| 19.16 to 20.12 | 0.0171 | 0.0142 | 0.0000 | 0.0029 | 0.0000 | 0.0000 |
| 20.12 to 21.07 | 0.0495 | 0.0412 | 0.0001 | 0.0081 | 0.0001 | 0.0000 |
| 21.07 to 22.03 | 0.0333 | 0.0278 | 0.0000 | 0.0051 | 0.0004 | 0.0000 |
| 22.03 to 22.99 | 0.0598 | 0.0504 | 0.0000 | 0.0091 | 0.0003 | 0.0000 |
| 22.99 to 23.95 | 0.0068 | 0.0058 | 0.0000 | 0.0009 | 0.0001 | 0.0000 |
| 24.90 to 25.86 | 0.0267 | 0.0222 | 0.0000 | 0.0044 | 0.0001 | 0.0000 |
| 25.86 to 26.82 | 0.0566 | 0.0475 | 0.0000 | 0.0090 | 0.0000 | 0.0000 |
| 26.82 to 27.78 | 0.0183 | 0.0153 | 0.0000 | 0.0030 | 0.0000 | 0.0000 |
| 27.78 to 28.74 | 0.0650 | 0.0554 | 0.0000 | 0.0097 | 0.0000 | 0.0000 |

#### Heat capacity and entropy

With x = hν/kT, a mode adds k·x²eˣ/(eˣ − 1)² to the heat capacity, k[x/(eˣ − 1) − ln(1 − e⁻ˣ)] to the entropy, and hν/2 + kT ln(1 − e⁻ˣ) to the free energy. These are averaged over the mesh, and given per atom. The mean square frequency is 107.32 THz², which corresponds to a Debye temperature of (h/k)·√(5⟨ν²⟩/3) = 642 K.

| T (K) | Free energy (meV) | Energy (meV) | Entropy (k) | Cv (k) | Cv (J/(g K)) |
| --- | --- | --- | --- | --- | --- |
| 0 | 46.08 | 46.08 | 0.0000 | 0.0000 | 0.0000 |
| 30 | 45.70 | 46.78 | 0.4189 | 0.6449 | 0.0851 |
| 40 | 45.24 | 47.43 | 0.6348 | 0.8609 | 0.1136 |
| 50 | 44.60 | 48.26 | 0.8475 | 1.0484 | 0.1384 |
| 75 | 42.23 | 50.94 | 1.3473 | 1.4217 | 0.1876 |
| 100 | 38.84 | 54.31 | 1.7955 | 1.6933 | 0.2235 |
| 125 | 34.53 | 58.19 | 2.1962 | 1.8966 | 0.2503 |
| 150 | 29.40 | 62.45 | 2.5565 | 2.0540 | 0.2711 |
| 200 | 17.00 | 71.82 | 3.1808 | 2.2825 | 0.3012 |
| 250 | 2.13 | 82.02 | 3.7082 | 2.4409 | 0.3221 |
| 300 | −14.85 | 92.79 | 4.1639 | 2.5560 | 0.3373 |
| 350 | −33.67 | 104.00 | 4.5647 | 2.6415 | 0.3486 |
| 400 | −54.12 | 115.53 | 4.9218 | 2.7062 | 0.3571 |
| 450 | −76.03 | 127.30 | 5.2435 | 2.7559 | 0.3637 |
| 500 | −99.27 | 139.26 | 5.5360 | 2.7946 | 0.3688 |
| 600 | −149.25 | 163.60 | 6.0507 | 2.8497 | 0.3761 |
| 700 | −203.34 | 188.32 | 6.4929 | 2.8858 | 0.3809 |
| 800 | −261.00 | 213.30 | 6.8800 | 2.9106 | 0.3841 |
| 900 | −321.79 | 238.46 | 7.2239 | 2.9283 | 0.3865 |
| 1000 | −385.40 | 263.76 | 7.5331 | 2.9412 | 0.3882 |

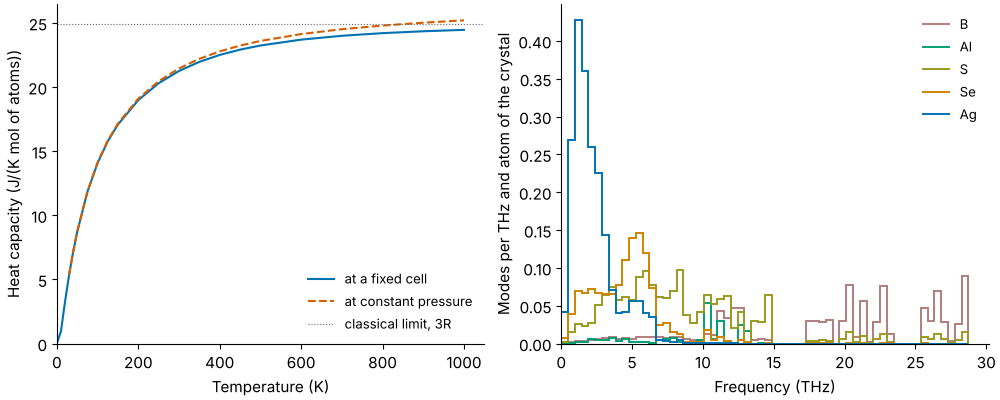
The lattice's heat capacity in S49 (left), and the density of the phonons from which it comes, divided among the elements by their shares of each mode's kinetic energy (right).

#### Stiffness

The cell was strained by ±0.6% in each of the six Voigt directions, with shears as engineering strains, and its atoms were relaxed each time. x, y and z are the Cartesian axes in which the conventional cell's unit vectors are a = (1.000, 0.000, 0.000), b = (0.207, 0.978, 0.000), c = (0.141, 0.313, 0.939). Stresses are in GPa, and positive in tension.

| Strain | xx | yy | zz | yz | xz | xy | Energy (meV/atom) | Largest shift (Å) |
| --- | --- | --- | --- | --- | --- | --- | --- | --- |
| +xx | 0.323 | 0.171 | 0.211 | 0.024 | 0.054 | 0.009 | 0.118 | 0.084 |
| −xx | −0.334 | −0.171 | −0.224 | −0.028 | −0.052 | −0.013 | 0.120 | 0.095 |
| +yy | 0.169 | 0.376 | 0.201 | 0.012 | 0.043 | 0.017 | 0.141 | 0.116 |
| −yy | −0.168 | −0.401 | −0.204 | −0.021 | −0.037 | −0.023 | 0.144 | 0.089 |
| +zz | 0.210 | 0.199 | 0.345 | 0.025 | 0.052 | 0.034 | 0.129 | 0.054 |
| −zz | −0.212 | −0.199 | −0.351 | −0.028 | −0.054 | −0.039 | 0.130 | 0.068 |
| +yz | 0.036 | 0.023 | 0.028 | 0.094 | 0.008 | 0.024 | 0.037 | 0.041 |
| −yz | −0.028 | −0.018 | −0.027 | −0.096 | −0.008 | −0.027 | 0.036 | 0.026 |
| +xz | 0.058 | 0.043 | 0.053 | 0.007 | 0.125 | 0.009 | 0.046 | 0.025 |
| −xz | −0.051 | −0.041 | −0.055 | −0.009 | −0.127 | −0.012 | 0.049 | 0.020 |
| +xy | 0.024 | 0.027 | 0.038 | 0.023 | 0.009 | 0.102 | 0.040 | 0.050 |
| −xy | −0.012 | −0.022 | −0.037 | −0.028 | −0.012 | −0.107 | 0.041 | 0.030 |

Each column of the stiffness is the difference between two such stresses over 0.012. So C₁₁ = (0.323 − (−0.334))/0.012 = 54.7 GPa. Making the matrix symmetric and giving it the relaxed structure's symmetry changes no entry by more than 0.6 GPa.

| C (GPa) | xx | yy | zz | yz | xz | xy |
| --- | --- | --- | --- | --- | --- | --- |
| xx | 54.7 | 28.3 | 35.7 | 4.8 | 8.9 | 2.4 |
| yy | 28.3 | 64.7 | 33.4 | 3.1 | 6.8 | 3.7 |
| zz | 35.7 | 33.4 | 58.0 | 4.6 | 8.9 | 6.2 |
| yz | 4.8 | 3.1 | 4.6 | 15.9 | 1.3 | 4.2 |
| xz | 8.9 | 6.8 | 8.9 | 1.3 | 21.0 | 1.8 |
| xy | 2.4 | 3.7 | 6.2 | 4.2 | 1.8 | 17.4 |

Its least eigenvalue is 11.9 GPa, so it resists every strain. Its inverse is the compliance S, and one over the sum of S's upper left nine entries is the static bulk modulus under even pressure, 36.7 GPa.

#### Grüneisen parameters

The force constants were calculated again in each of the twelve strained cells. A mode with eigenvector e and angular frequency ω then has γᵢ = −⟨e|∂D/∂εᵢ|e⟩/(2ω²) = −∂ln ω/∂εᵢ, where D is the dynamical matrix, and its volume parameter is the mean of γ along x, y and z. The optical modes at Γ are these. Modes within 0.005 THz share their mean. No separate long-range electric term is added to the phonons, so the splitting of longitudinal from transverse optical modes is missing at Γ and rough near it.

| Mode | THz | Mostly | γ xx | γ yy | γ zz | γ volume |
| --- | --- | --- | --- | --- | --- | --- |
| 4 | 0.33 | Ag 89% | 5.03 | −5.17 | 0.56 | 0.14 |
| 5 | 0.59 | Ag 88% | 2.49 | 5.08 | 2.36 | 3.31 |
| 6 | 0.64 | Ag 89% | 3.81 | 13.04 | 1.26 | 6.04 |
| 7 | 0.69 | Ag 86% | −4.63 | −0.68 | −0.49 | −1.93 |
| 8 | 0.73 | Ag 89% | −0.14 | −1.90 | −1.88 | −1.31 |
| 9 | 0.82 | Ag 84% | 0.14 | −0.33 | −1.14 | −0.44 |
| 10 | 0.90 | Ag 86% | 0.13 | −0.67 | −0.94 | −0.49 |
| 11 | 0.94 | Ag 87% | −0.70 | −0.91 | −2.90 | −1.50 |
| 12 | 0.98 | Ag 79% | 2.99 | 3.58 | 1.72 | 2.76 |
| 13 | 0.99 | Ag 78% | −0.79 | 1.52 | 0.04 | 0.26 |
| 14 | 1.01 | Ag 88% | −0.35 | −0.66 | −1.12 | −0.71 |
| 15 | 1.04 | Ag 85% | 0.03 | 0.86 | −0.19 | 0.23 |
| 16 | 1.05 | Ag 90% | −0.35 | 0.65 | 0.40 | 0.23 |
| 17 | 1.08 | Ag 86% | 2.02 | 0.32 | 0.80 | 1.05 |
| 18 | 1.15 | Ag 88% | 1.65 | −0.11 | 0.32 | 0.62 |
| 19 | 1.17 | Ag 81% | 2.52 | 1.42 | 1.07 | 1.67 |
| 20 | 1.21 | Ag 86% | 1.84 | 0.13 | 1.76 | 1.24 |
| 21 | 1.27 | Ag 81% | −0.62 | 1.22 | 0.46 | 0.35 |
| 22 | 1.28 | Ag 80% | 2.21 | 1.18 | 1.58 | 1.66 |
| 23 | 1.32 | Ag 82% | 3.23 | 1.33 | 1.77 | 2.11 |
| 24 | 1.38 | Ag 83% | 0.37 | 0.75 | 1.63 | 0.92 |
| 25 | 1.42 | Ag 76% | 0.28 | −0.18 | 0.36 | 0.15 |
| 26 | 1.42 | Ag 77% | 0.28 | −0.18 | 0.36 | 0.15 |
| 27 | 1.44 | Ag 78% | 2.11 | 2.36 | 1.19 | 1.89 |
| 28 | 1.48 | Ag 74% | 1.80 | 0.87 | 1.41 | 1.36 |
| 29 | 1.51 | Ag 83% | 0.92 | 0.66 | 1.21 | 0.93 |
| 30 | 1.54 | Ag 80% | 1.69 | 1.67 | 2.75 | 2.03 |
| 31 | 1.57 | Ag 76% | 1.61 | 1.87 | 1.46 | 1.65 |
| 32 | 1.61 | Ag 80% | 1.90 | 1.85 | 2.36 | 2.04 |
| 33 | 1.66 | Ag 81% | 1.40 | 1.03 | 1.22 | 1.22 |
| 34 | 1.69 | Ag 87% | −0.77 | 0.13 | 0.80 | 0.05 |
| 35 | 1.72 | Ag 69% | 0.13 | 1.29 | 1.77 | 1.06 |
| 36 | 1.75 | Ag 85% | 0.99 | 2.10 | 1.22 | 1.44 |
| 37 | 1.82 | Ag 79% | 0.88 | 0.43 | 1.49 | 0.93 |
| 38 | 1.85 | Ag 78% | −0.05 | 1.57 | 1.24 | 0.92 |
| 39 | 1.87 | Ag 77% | 0.65 | 0.72 | 1.22 | 0.86 |
| 40 | 1.93 | Ag 66% | 0.11 | 0.80 | 1.13 | 0.68 |
| 41 | 1.98 | Ag 74% | 0.12 | 1.79 | 0.31 | 0.74 |
| 42 | 2.01 | Ag 75% | 2.34 | 0.30 | 1.91 | 1.52 |
| 43 | 2.06 | Ag 69% | 1.81 | 1.96 | 3.24 | 2.34 |
| 44 | 2.08 | Ag 74% | 0.68 | 0.74 | 1.40 | 0.94 |
| 45 | 2.11 | Ag 73% | 1.65 | 0.29 | 1.85 | 1.26 |
| 46 | 2.18 | Ag 71% | 0.47 | 0.96 | 0.91 | 0.78 |
| 47 | 2.24 | Ag 68% | 1.19 | 0.84 | 1.32 | 1.12 |
| 48 | 2.26 | Ag 76% | 1.37 | 0.88 | 2.13 | 1.46 |
| 49 | 2.29 | Ag 69% | 0.96 | 0.04 | 1.60 | 0.87 |
| 50 | 2.37 | Ag 60% | 1.78 | 1.72 | 2.17 | 1.89 |
| 51 | 2.45 | Ag 76% | 1.04 | 0.83 | 1.78 | 1.22 |
| 52 | 2.48 | Ag 59% | 0.49 | 0.21 | 0.84 | 0.51 |
| 53 | 2.52 | Ag 63% | 1.11 | 2.58 | 1.24 | 1.65 |
| 54 | 2.60 | Ag 72% | 0.46 | 0.59 | 1.29 | 0.78 |
| 55 | 2.63 | Ag 69% | 1.44 | 0.54 | 1.14 | 1.04 |
| 56 | 2.68 | Ag 57% | −0.05 | 0.25 | 0.35 | 0.18 |
| 57 | 2.73 | Ag 57% | −0.26 | 0.29 | 0.34 | 0.13 |
| 58 | 2.75 | Ag 50% | 1.02 | 1.15 | 1.01 | 1.06 |
| 59 | 2.85 | Ag 75% | −1.01 | −0.50 | 0.05 | −0.49 |
| 60 | 2.87 | Ag 58% | 0.52 | 1.40 | 0.47 | 0.80 |
| 61 | 2.91 | Ag 44% | 0.03 | 0.91 | 0.32 | 0.42 |
| 62 | 2.94 | Ag 56% | 0.18 | 0.88 | 0.84 | 0.63 |
| 63 | 2.97 | Ag 59% | 0.10 | 0.24 | 0.50 | 0.28 |
| 64 | 3.00 | Ag 42% | 0.49 | 0.36 | 0.68 | 0.51 |
| 65 | 3.05 | Ag 62% | 0.42 | 0.66 | 0.55 | 0.54 |
| 66 | 3.14 | Ag 43% | 0.78 | 1.15 | 1.35 | 1.09 |
| 67 | 3.25 | Ag 42% | −0.17 | −0.16 | 0.26 | −0.02 |
| 68 | 3.34 | Ag 63% | 0.03 | −0.23 | 0.73 | 0.18 |
| 69 | 3.35 | Ag 46% | 0.73 | 0.16 | 0.82 | 0.57 |
| 70 | 3.43 | Ag 35% | 0.90 | 0.89 | 1.01 | 0.93 |
| 71 | 3.64 | Se 40% | 0.27 | 0.52 | 0.45 | 0.42 |
| 72 | 3.69 | Se 39% | 0.91 | 0.89 | 0.78 | 0.86 |
| 73 | 3.73 | Ag 39% | 0.60 | 1.42 | 0.56 | 0.86 |
| 74 | 3.76 | S 39% | 0.05 | 0.54 | 0.46 | 0.35 |
| 75 | 3.82 | Se 35% | 0.39 | 0.41 | 0.79 | 0.53 |
| 76 | 3.90 | S 42% | −0.20 | −0.26 | 0.54 | 0.03 |
| 77 | 3.97 | Se 38% | 0.76 | 0.72 | 0.88 | 0.79 |
| 78 | 4.14 | Se 48% | 0.57 | 1.05 | 0.68 | 0.77 |
| 79 | 4.24 | Se 42% | 0.31 | 0.72 | 0.86 | 0.63 |
| 80 | 4.30 | Se 46% | 1.44 | 0.81 | 1.25 | 1.17 |
| 81 | 4.41 | Se 56% | 0.67 | 0.91 | 1.01 | 0.87 |
| 82 | 4.47 | Se 53% | 1.16 | 0.70 | 0.94 | 0.93 |
| 83 | 4.54 | S 40% | 0.92 | 0.85 | 0.70 | 0.82 |
| 84 | 4.59 | Se 41% | 0.74 | 0.87 | 0.79 | 0.80 |
| 85 | 4.61 | Se 47% | 0.56 | 0.83 | 0.77 | 0.72 |
| 86 | 4.70 | Se 55% | 0.70 | 0.57 | 0.72 | 0.66 |
| 87 | 4.80 | Se 57% | 0.72 | 0.87 | 0.99 | 0.86 |
| 88 | 4.84 | Se 55% | 0.86 | 0.91 | 1.01 | 0.93 |
| 89 | 4.90 | Se 57% | 0.93 | 0.76 | 1.23 | 0.97 |
| 90 | 4.96 | Se 46% | 0.76 | 0.71 | 0.89 | 0.79 |
| 91 | 5.07 | Se 64% | 0.21 | 0.89 | 0.74 | 0.61 |
| 92 | 5.11 | Se 40% | 0.00 | 0.86 | 0.24 | 0.37 |
| 93 | 5.17 | Se 62% | −0.01 | 0.12 | 0.31 | 0.14 |
| 94 | 5.18 | Se 42% | −0.33 | 0.76 | 0.43 | 0.29 |
| 95 | 5.30 | Se 49% | 0.41 | 0.95 | 0.99 | 0.78 |
| 96 | 5.37 | Se 57% | 0.56 | 0.73 | 1.02 | 0.77 |
| 97 | 5.39 | Se 52% | 0.31 | 0.91 | 0.60 | 0.61 |
| 98 | 5.42 | S 62% | 0.69 | 0.80 | 1.08 | 0.86 |
| 99 | 5.45 | Se 55% | 0.56 | −0.34 | 0.39 | 0.20 |
| 100 | 5.53 | Se 53% | 0.56 | 1.00 | 0.62 | 0.73 |
| 101 | 5.61 | Se 48% | 0.44 | 0.45 | 0.89 | 0.59 |
| 102 | 5.68 | Se 48% | 0.12 | 0.24 | 0.60 | 0.32 |
| 103 | 5.75 | Se 53% | 1.26 | 1.03 | 1.21 | 1.17 |
| 104 | 5.79 | Se 42% | 1.06 | 1.30 | 1.00 | 1.12 |
| 105 | 5.90 | Se 73% | 0.82 | 0.79 | 0.63 | 0.75 |
| 106 | 5.92 | Se 44% | −0.11 | 0.18 | 0.41 | 0.16 |
| 107 | 6.00 | Se 52% | 0.01 | 0.11 | 0.51 | 0.21 |
| 108 | 6.12 | S 53% | 1.16 | 0.79 | 0.77 | 0.91 |
| 109 | 6.16 | S 50% | 1.10 | 0.66 | 0.94 | 0.90 |
| 110 | 6.20 | Se 51% | −0.05 | −0.10 | 0.37 | 0.07 |
| 111 | 6.25 | S 53% | −0.06 | 0.23 | 0.99 | 0.38 |
| 112 | 6.28 | S 39% | 0.92 | 0.83 | 0.89 | 0.88 |
| 113 | 6.38 | S 55% | 0.77 | 0.76 | 0.90 | 0.81 |
| 114 | 6.39 | S 39% | 0.76 | 0.35 | 0.67 | 0.60 |
| 115 | 6.42 | Se 46% | 0.75 | 1.03 | 0.46 | 0.75 |
| 116 | 6.59 | Se 38% | 0.94 | 0.53 | 0.97 | 0.81 |
| 117 | 6.72 | S 60% | 0.67 | 0.50 | 0.52 | 0.57 |
| 118 | 6.82 | S 56% | 0.61 | 0.39 | 0.88 | 0.63 |
| 119 | 7.06 | S 64% | 0.24 | 0.20 | 0.52 | 0.32 |
| 120 | 7.30 | S 50% | 0.39 | 0.44 | 0.64 | 0.49 |
| 121 | 7.34 | S 54% | 0.92 | 0.53 | 1.04 | 0.83 |
| 122 | 7.44 | S 67% | 0.62 | 0.24 | 0.71 | 0.52 |
| 123 | 7.73 | S 65% | 0.30 | 0.32 | 0.50 | 0.37 |
| 124 | 7.85 | S 66% | 0.63 | 0.55 | 0.45 | 0.55 |
| 125 | 7.97 | S 71% | 0.65 | 0.85 | 0.54 | 0.68 |
| 126 | 8.16 | S 80% | −0.51 | −0.13 | 0.18 | −0.15 |
| 127 | 8.36 | S 75% | 0.28 | 0.78 | 0.62 | 0.56 |
| 128 | 8.41 | S 79% | −0.16 | −0.05 | 0.25 | 0.02 |
| 129 | 8.52 | S 80% | 0.53 | 0.41 | 0.46 | 0.47 |
| 130 | 9.05 | S 74% | 0.24 | 0.03 | 0.27 | 0.18 |
| 131 | 9.49 | S 77% | 0.46 | 0.18 | 0.27 | 0.31 |
| 132 | 9.85 | S 77% | 0.28 | 0.35 | 0.46 | 0.36 |
| 133 | 9.98 | S 71% | 0.39 | 0.35 | 0.57 | 0.44 |
| 134 | 10.18 | Al 50% | 0.53 | 0.31 | 0.93 | 0.59 |
| 135 | 10.22 | Al 41% | 0.65 | 0.42 | 0.34 | 0.47 |
| 136 | 10.30 | S 53% | 0.46 | 0.28 | 0.40 | 0.38 |
| 137 | 10.49 | S 46% | 0.03 | 0.08 | 0.57 | 0.23 |
| 138 | 10.73 | S 67% | 0.60 | 0.44 | 0.50 | 0.51 |
| 139 | 10.93 | S 76% | 0.27 | 0.21 | 0.47 | 0.31 |
| 140 | 11.17 | B 73% | −0.02 | −0.09 | −0.07 | −0.06 |
| 141 | 11.22 | S 47% | 0.69 | 0.48 | 0.57 | 0.58 |
| 142 | 11.32 | S 71% | 0.36 | 0.27 | 0.33 | 0.32 |
| 143 | 11.37 | Al 38% | 0.49 | 0.36 | 0.42 | 0.42 |
| 144 | 11.54 | B 57% | −0.01 | −0.05 | 0.03 | −0.01 |
| 145 | 11.56 | S 63% | −0.14 | −0.17 | 0.06 | −0.08 |
| 146 | 11.78 | S 76% | 0.38 | 0.28 | 0.51 | 0.39 |
| 147 | 12.25 | B 69% | −0.35 | −0.35 | −0.15 | −0.28 |
| 148 | 12.38 | B 67% | 0.05 | −0.07 | −0.10 | −0.04 |
| 149 | 12.51 | B 65% | −0.05 | −0.16 | −0.19 | −0.13 |
| 150 | 12.58 | B 57% | 0.12 | 0.09 | 0.00 | 0.07 |
| 151 | 12.71 | S 51% | 0.55 | 0.43 | 0.18 | 0.39 |
| 152 | 12.90 | Al 77% | 0.55 | 0.55 | 0.82 | 0.64 |
| 153 | 13.82 | S 87% | 0.27 | 0.24 | 0.23 | 0.25 |
| 154 | 14.15 | S 82% | 0.27 | 0.31 | 0.24 | 0.27 |
| 155 | 14.54 | S 91% | 0.20 | 0.17 | 0.22 | 0.20 |
| 156 | 14.77 | S 91% | 0.38 | 0.36 | 0.32 | 0.35 |
| 157 | 17.45 | B 86% | 0.48 | 0.31 | 0.62 | 0.47 |
| 158 | 17.86 | B 87% | 0.81 | 0.72 | 1.43 | 0.99 |
| 159 | 18.54 | B 84% | 0.50 | −0.15 | 0.74 | 0.37 |
| 160 | 18.72 | B 88% | 0.72 | 0.59 | 1.13 | 0.81 |
| 161 | 19.73 | B 83% | 0.34 | 0.63 | 0.76 | 0.57 |
| 162 | 20.13 | B 83% | 0.57 | 0.70 | 0.45 | 0.57 |
| 163 | 20.31 | B 83% | 0.67 | 0.22 | 0.32 | 0.40 |
| 164 | 20.57 | B 84% | 0.48 | 0.50 | 0.35 | 0.44 |
| 165 | 21.32 | B 84% | −0.13 | −0.29 | −0.14 | −0.19 |
| 166 | 21.49 | B 83% | 0.34 | 0.14 | 0.44 | 0.31 |
| 167 | 22.07 | B 84% | 0.71 | 0.25 | 0.76 | 0.57 |
| 168 | 22.62 | B 84% | 0.25 | 0.23 | 0.26 | 0.25 |
| 169 | 22.86 | B 84% | 0.42 | 0.38 | 0.44 | 0.42 |
| 170 | 22.91 | B 85% | 0.20 | 0.20 | 0.26 | 0.22 |
| 171 | 25.59 | B 83% | 0.45 | 0.68 | 0.39 | 0.50 |
| 172 | 25.82 | B 83% | 0.51 | 0.24 | 0.45 | 0.40 |
| 173 | 26.32 | B 84% | 0.47 | 0.62 | 0.37 | 0.49 |
| 174 | 26.58 | B 85% | 0.57 | 0.48 | 0.50 | 0.51 |
| 175 | 26.68 | B 84% | 0.40 | 0.29 | 0.37 | 0.35 |
| 176 | 26.84 | B 83% | 0.16 | 0.20 | 0.31 | 0.22 |
| 177 | 27.77 | B 84% | 0.72 | 0.78 | 0.48 | 0.66 |
| 178 | 28.32 | B 86% | 0.54 | 0.53 | 0.31 | 0.46 |
| 179 | 28.58 | B 86% | 0.42 | 0.27 | 0.24 | 0.31 |
| 180 | 28.64 | B 85% | 0.48 | 0.47 | 0.29 | 0.41 |

Over the whole mesh, with the branches numbered by frequency at each wave vector:

| Branch | Range (THz) | Mean γ | Its standard deviation | Heat capacity at 300 K (k) | Mostly |
| --- | --- | --- | --- | --- | --- |
| 1 | 0.13 to 0.38 | −5.03 | 6.76 | 1.000 | Ag 86% |
| 2 | 0.18 to 0.56 | 2.98 | 2.94 | 1.000 | Ag 79% |
| 3 | 0.31 to 0.63 | 0.95 | 2.57 | 0.999 | Ag 79% |
| 4 | 0.40 to 0.67 | 1.25 | 1.71 | 0.999 | Ag 85% |
| 5 | 0.59 to 0.74 | 0.48 | 1.61 | 0.999 | Ag 84% |
| 6 | 0.64 to 0.78 | 0.21 | 1.50 | 0.999 | Ag 82% |
| 7 | 0.70 to 0.84 | −0.12 | 0.84 | 0.999 | Ag 82% |
| 8 | 0.73 to 0.89 | 0.19 | 0.81 | 0.999 | Ag 82% |
| 9 | 0.83 to 0.91 | −0.14 | 0.67 | 0.998 | Ag 82% |
| 10 | 0.87 to 0.94 | 0.02 | 0.74 | 0.998 | Ag 83% |
| 11 | 0.92 to 0.97 | −0.18 | 0.81 | 0.998 | Ag 83% |
| 12 | 0.95 to 1.00 | 0.21 | 0.86 | 0.998 | Ag 83% |
| 13 | 0.98 to 1.02 | 0.68 | 0.73 | 0.998 | Ag 82% |
| 14 | 1.00 to 1.06 | 0.64 | 0.73 | 0.998 | Ag 83% |
| 15 | 1.04 to 1.10 | 0.72 | 0.61 | 0.998 | Ag 83% |
| 16 | 1.06 to 1.12 | 1.00 | 0.77 | 0.997 | Ag 84% |
| 17 | 1.08 to 1.15 | 0.83 | 0.65 | 0.997 | Ag 83% |
| 18 | 1.12 to 1.17 | 0.79 | 0.69 | 0.997 | Ag 82% |
| 19 | 1.16 to 1.20 | 1.06 | 0.61 | 0.997 | Ag 82% |
| 20 | 1.18 to 1.26 | 1.16 | 0.59 | 0.997 | Ag 81% |
| 21 | 1.23 to 1.30 | 1.38 | 0.49 | 0.997 | Ag 80% |
| 22 | 1.27 to 1.33 | 1.32 | 0.63 | 0.996 | Ag 79% |
| 23 | 1.29 to 1.36 | 1.26 | 0.47 | 0.996 | Ag 79% |
| 24 | 1.32 to 1.39 | 1.18 | 0.51 | 0.996 | Ag 78% |
| 25 | 1.34 to 1.42 | 1.19 | 0.45 | 0.996 | Ag 78% |
| 26 | 1.39 to 1.44 | 1.33 | 0.35 | 0.996 | Ag 80% |
| 27 | 1.43 to 1.48 | 1.18 | 0.39 | 0.996 | Ag 79% |
| 28 | 1.46 to 1.51 | 1.40 | 0.45 | 0.995 | Ag 79% |
| 29 | 1.49 to 1.54 | 1.47 | 0.46 | 0.995 | Ag 80% |
| 30 | 1.53 to 1.58 | 1.31 | 0.42 | 0.995 | Ag 80% |
| 31 | 1.55 to 1.60 | 1.48 | 0.43 | 0.995 | Ag 80% |
| 32 | 1.57 to 1.63 | 1.25 | 0.46 | 0.995 | Ag 79% |
| 33 | 1.62 to 1.68 | 0.93 | 0.60 | 0.994 | Ag 79% |
| 34 | 1.65 to 1.72 | 0.94 | 0.53 | 0.994 | Ag 80% |
| 35 | 1.68 to 1.77 | 1.01 | 0.41 | 0.994 | Ag 80% |
| 36 | 1.72 to 1.80 | 1.17 | 0.37 | 0.993 | Ag 80% |
| 37 | 1.77 to 1.84 | 1.04 | 0.49 | 0.993 | Ag 78% |
| 38 | 1.80 to 1.87 | 1.00 | 0.54 | 0.993 | Ag 79% |
| 39 | 1.85 to 1.92 | 0.97 | 0.52 | 0.992 | Ag 76% |
| 40 | 1.90 to 1.97 | 0.51 | 0.48 | 0.992 | Ag 73% |
| 41 | 1.95 to 2.02 | 0.55 | 0.37 | 0.992 | Ag 72% |
| 42 | 2.00 to 2.07 | 0.85 | 0.40 | 0.991 | Ag 72% |
| 43 | 2.02 to 2.09 | 1.07 | 0.45 | 0.991 | Ag 72% |
| 44 | 2.06 to 2.13 | 1.46 | 0.55 | 0.991 | Ag 74% |
| 45 | 2.11 to 2.19 | 1.65 | 0.50 | 0.990 | Ag 74% |
| 46 | 2.16 to 2.23 | 1.35 | 0.48 | 0.990 | Ag 69% |
| 47 | 2.19 to 2.29 | 1.34 | 0.46 | 0.989 | Ag 68% |
| 48 | 2.24 to 2.33 | 1.44 | 0.35 | 0.989 | Ag 68% |
| 49 | 2.29 to 2.39 | 1.47 | 0.28 | 0.988 | Ag 64% |
| 50 | 2.34 to 2.41 | 1.41 | 0.31 | 0.988 | Ag 63% |
| 51 | 2.38 to 2.49 | 1.07 | 0.24 | 0.987 | Ag 67% |
| 52 | 2.44 to 2.53 | 1.15 | 0.32 | 0.987 | Ag 66% |
| 53 | 2.49 to 2.57 | 1.10 | 0.30 | 0.986 | Ag 66% |
| 54 | 2.54 to 2.62 | 0.81 | 0.37 | 0.986 | Ag 65% |
| 55 | 2.59 to 2.65 | 0.78 | 0.50 | 0.986 | Ag 63% |
| 56 | 2.62 to 2.69 | 0.29 | 0.65 | 0.985 | Ag 64% |
| 57 | 2.67 to 2.76 | 0.76 | 0.50 | 0.984 | Ag 63% |
| 58 | 2.70 to 2.82 | 0.36 | 0.68 | 0.984 | Ag 61% |
| 59 | 2.77 to 2.86 | 0.41 | 0.75 | 0.983 | Ag 62% |
| 60 | 2.82 to 2.89 | 0.62 | 0.48 | 0.983 | Ag 59% |
| 61 | 2.86 to 2.95 | 0.36 | 0.49 | 0.982 | Ag 52% |
| 62 | 2.90 to 3.01 | 0.44 | 0.41 | 0.982 | Ag 53% |
| 63 | 2.95 to 3.05 | 0.56 | 0.40 | 0.981 | Ag 51% |
| 64 | 2.99 to 3.09 | 0.72 | 0.29 | 0.980 | Ag 49% |
| 65 | 3.06 to 3.13 | 0.55 | 0.18 | 0.980 | Ag 55% |
| 66 | 3.10 to 3.21 | 0.58 | 0.20 | 0.979 | Ag 46% |
| 67 | 3.17 to 3.28 | 0.35 | 0.30 | 0.978 | Ag 51% |
| 68 | 3.24 to 3.37 | 0.59 | 0.24 | 0.977 | Ag 46% |
| 69 | 3.31 to 3.43 | 0.51 | 0.27 | 0.976 | Ag 44% |
| 70 | 3.39 to 3.54 | 0.44 | 0.26 | 0.975 | Ag 37% |
| 71 | 3.50 to 3.65 | 0.49 | 0.16 | 0.973 | S 32% |
| 72 | 3.56 to 3.71 | 0.62 | 0.23 | 0.972 | S 32% |
| 73 | 3.67 to 3.75 | 0.57 | 0.21 | 0.971 | Se 34% |
| 74 | 3.72 to 3.83 | 0.32 | 0.23 | 0.970 | S 35% |
| 75 | 3.78 to 3.87 | 0.53 | 0.24 | 0.969 | S 36% |
| 76 | 3.84 to 3.96 | 0.25 | 0.36 | 0.968 | Se 36% |
| 77 | 3.93 to 4.07 | 0.87 | 0.34 | 0.966 | Se 37% |
| 78 | 4.00 to 4.17 | 0.91 | 0.19 | 0.965 | Se 40% |
| 79 | 4.11 to 4.27 | 0.88 | 0.18 | 0.963 | Se 48% |
| 80 | 4.22 to 4.31 | 0.82 | 0.29 | 0.962 | Se 50% |
| 81 | 4.30 to 4.40 | 0.38 | 0.27 | 0.961 | Se 44% |
| 82 | 4.37 to 4.47 | 0.77 | 0.27 | 0.959 | Se 45% |
| 83 | 4.42 to 4.55 | 0.84 | 0.28 | 0.958 | Se 45% |
| 84 | 4.50 to 4.61 | 0.73 | 0.17 | 0.957 | Se 47% |
| 85 | 4.58 to 4.69 | 0.77 | 0.22 | 0.955 | Se 51% |
| 86 | 4.67 to 4.76 | 0.83 | 0.19 | 0.954 | Se 56% |
| 87 | 4.74 to 4.84 | 0.90 | 0.14 | 0.953 | Se 55% |
| 88 | 4.79 to 4.91 | 0.62 | 0.17 | 0.951 | Se 53% |
| 89 | 4.89 to 4.99 | 0.36 | 0.48 | 0.950 | Se 55% |
| 90 | 4.93 to 5.03 | 0.67 | 0.38 | 0.949 | Se 55% |
| 91 | 5.00 to 5.10 | 0.51 | 0.27 | 0.947 | Se 56% |
| 92 | 5.06 to 5.14 | 0.61 | 0.24 | 0.946 | Se 50% |
| 93 | 5.12 to 5.21 | 0.68 | 0.23 | 0.945 | Se 50% |
| 94 | 5.19 to 5.29 | 0.57 | 0.22 | 0.944 | Se 51% |
| 95 | 5.24 to 5.32 | 0.70 | 0.20 | 0.942 | Se 50% |
| 96 | 5.31 to 5.39 | 0.75 | 0.15 | 0.941 | Se 51% |
| 97 | 5.36 to 5.46 | 0.70 | 0.09 | 0.940 | Se 54% |
| 98 | 5.43 to 5.49 | 0.74 | 0.17 | 0.939 | S 42% |
| 99 | 5.46 to 5.55 | 0.60 | 0.15 | 0.938 | Se 48% |
| 100 | 5.54 to 5.60 | 0.65 | 0.11 | 0.936 | Se 47% |
| 101 | 5.58 to 5.64 | 0.71 | 0.13 | 0.935 | Se 47% |
| 102 | 5.65 to 5.72 | 0.74 | 0.20 | 0.934 | Se 51% |
| 103 | 5.68 to 5.77 | 0.81 | 0.19 | 0.933 | Se 51% |
| 104 | 5.77 to 5.85 | 0.74 | 0.19 | 0.931 | Se 49% |
| 105 | 5.87 to 5.94 | 0.58 | 0.15 | 0.929 | Se 64% |
| 106 | 5.93 to 6.00 | 0.32 | 0.14 | 0.928 | Se 50% |
| 107 | 5.98 to 6.05 | 0.42 | 0.13 | 0.926 | Se 45% |
| 108 | 6.06 to 6.12 | 0.70 | 0.15 | 0.925 | S 49% |
| 109 | 6.10 to 6.16 | 0.71 | 0.16 | 0.924 | S 50% |
| 110 | 6.14 to 6.23 | 0.78 | 0.18 | 0.922 | S 41% |
| 111 | 6.19 to 6.28 | 0.54 | 0.13 | 0.921 | Se 41% |
| 112 | 6.26 to 6.34 | 0.46 | 0.19 | 0.919 | S 41% |
| 113 | 6.34 to 6.39 | 0.54 | 0.25 | 0.918 | Se 41% |
| 114 | 6.38 to 6.44 | 0.52 | 0.17 | 0.917 | S 40% |
| 115 | 6.43 to 6.55 | 1.00 | 0.10 | 0.915 | S 41% |
| 116 | 6.54 to 6.63 | 0.81 | 0.07 | 0.912 | S 41% |
| 117 | 6.70 to 6.79 | 0.62 | 0.03 | 0.909 | S 61% |
| 118 | 6.82 to 6.91 | 0.48 | 0.12 | 0.905 | S 57% |
| 119 | 7.01 to 7.06 | 0.27 | 0.06 | 0.901 | S 62% |
| 120 | 7.23 to 7.32 | 0.82 | 0.12 | 0.894 | S 53% |
| 121 | 7.32 to 7.40 | 0.51 | 0.14 | 0.892 | S 53% |
| 122 | 7.42 to 7.44 | 0.55 | 0.03 | 0.890 | S 67% |
| 123 | 7.68 to 7.74 | 0.47 | 0.04 | 0.882 | S 63% |
| 124 | 7.81 to 7.90 | 0.40 | 0.09 | 0.878 | S 67% |
| 125 | 7.94 to 8.03 | 0.67 | 0.06 | 0.874 | S 71% |
| 126 | 8.16 to 8.24 | −0.21 | 0.16 | 0.868 | S 79% |
| 127 | 8.29 to 8.36 | 0.52 | 0.06 | 0.864 | S 77% |
| 128 | 8.40 to 8.46 | 0.28 | 0.17 | 0.861 | S 77% |
| 129 | 8.51 to 8.73 | 0.38 | 0.03 | 0.856 | S 80% |
| 130 | 8.96 to 9.06 | 0.18 | 0.01 | 0.843 | S 76% |
| 131 | 9.15 to 9.50 | 0.28 | 0.02 | 0.833 | S 77% |
| 132 | 9.85 to 9.87 | 0.33 | 0.01 | 0.816 | S 79% |
| 133 | 9.98 to 10.10 | 0.46 | 0.04 | 0.810 | S 70% |
| 134 | 10.16 to 10.19 | 0.60 | 0.08 | 0.806 | Al 47% |
| 135 | 10.19 to 10.24 | 0.48 | 0.08 | 0.804 | Al 43% |
| 136 | 10.28 to 10.40 | 0.38 | 0.05 | 0.800 | S 51% |
| 137 | 10.49 to 10.56 | 0.22 | 0.02 | 0.794 | S 47% |
| 138 | 10.73 to 10.86 | 0.50 | 0.02 | 0.785 | S 66% |
| 139 | 10.93 to 10.99 | 0.34 | 0.02 | 0.779 | S 76% |
| 140 | 11.16 to 11.18 | −0.17 | 0.05 | 0.772 | B 76% |
| 141 | 11.23 to 11.29 | 0.46 | 0.09 | 0.768 | S 58% |
| 142 | 11.29 to 11.33 | 0.43 | 0.11 | 0.767 | S 62% |
| 143 | 11.34 to 11.44 | 0.49 | 0.09 | 0.765 | Al 45% |
| 144 | 11.51 to 11.54 | 0.08 | 0.04 | 0.759 | S 60% |
| 145 | 11.54 to 11.57 | −0.19 | 0.04 | 0.758 | B 52% |
| 146 | 11.72 to 11.79 | 0.40 | 0.00 | 0.751 | S 79% |
| 147 | 12.24 to 12.25 | −0.28 | 0.01 | 0.733 | B 68% |
| 148 | 12.35 to 12.38 | −0.05 | 0.01 | 0.729 | B 67% |
| 149 | 12.50 to 12.53 | −0.11 | 0.01 | 0.724 | B 64% |
| 150 | 12.57 to 12.60 | 0.05 | 0.02 | 0.721 | B 60% |
| 151 | 12.71 to 12.76 | 0.38 | 0.01 | 0.716 | S 52% |
| 152 | 12.90 to 13.01 | 0.65 | 0.01 | 0.708 | Al 77% |
| 153 | 13.82 to 13.85 | 0.24 | 0.00 | 0.675 | S 86% |
| 154 | 14.15 to 14.16 | 0.27 | 0.00 | 0.663 | S 81% |
| 155 | 14.53 to 14.55 | 0.20 | 0.00 | 0.649 | S 92% |
| 156 | 14.76 to 14.77 | 0.35 | 0.00 | 0.641 | S 92% |
| 157 | 17.44 to 17.51 | 0.47 | 0.00 | 0.542 | B 86% |
| 158 | 17.86 to 17.95 | 0.97 | 0.01 | 0.527 | B 87% |
| 159 | 18.54 to 18.61 | 0.40 | 0.03 | 0.503 | B 84% |
| 160 | 18.72 to 18.79 | 0.78 | 0.03 | 0.497 | B 88% |
| 161 | 19.73 to 19.78 | 0.58 | 0.00 | 0.462 | B 83% |
| 162 | 20.11 to 20.16 | 0.56 | 0.00 | 0.449 | B 83% |
| 163 | 20.29 to 20.35 | 0.41 | 0.01 | 0.443 | B 83% |
| 164 | 20.55 to 20.61 | 0.44 | 0.01 | 0.434 | B 84% |
| 165 | 21.29 to 21.37 | −0.16 | 0.02 | 0.411 | B 84% |
| 166 | 21.50 to 21.56 | 0.28 | 0.02 | 0.404 | B 83% |
| 167 | 22.06 to 22.08 | 0.58 | 0.01 | 0.387 | B 84% |
| 168 | 22.61 to 22.67 | 0.24 | 0.01 | 0.370 | B 84% |
| 169 | 22.78 to 22.90 | 0.38 | 0.02 | 0.365 | B 84% |
| 170 | 22.91 to 23.01 | 0.25 | 0.02 | 0.360 | B 85% |
| 171 | 25.60 to 25.74 | 0.48 | 0.02 | 0.287 | B 83% |
| 172 | 25.82 to 25.97 | 0.40 | 0.01 | 0.282 | B 83% |
| 173 | 26.27 to 26.39 | 0.50 | 0.02 | 0.271 | B 84% |
| 174 | 26.55 to 26.61 | 0.48 | 0.01 | 0.265 | B 85% |
| 175 | 26.69 to 26.82 | 0.37 | 0.03 | 0.260 | B 84% |
| 176 | 26.82 to 26.96 | 0.24 | 0.03 | 0.258 | B 84% |
| 177 | 27.77 to 27.88 | 0.67 | 0.00 | 0.237 | B 84% |
| 178 | 28.31 to 28.36 | 0.46 | 0.01 | 0.226 | B 86% |
| 179 | 28.56 to 28.62 | 0.31 | 0.01 | 0.220 | B 85% |
| 180 | 28.64 to 28.73 | 0.40 | 0.01 | 0.218 | B 85% |

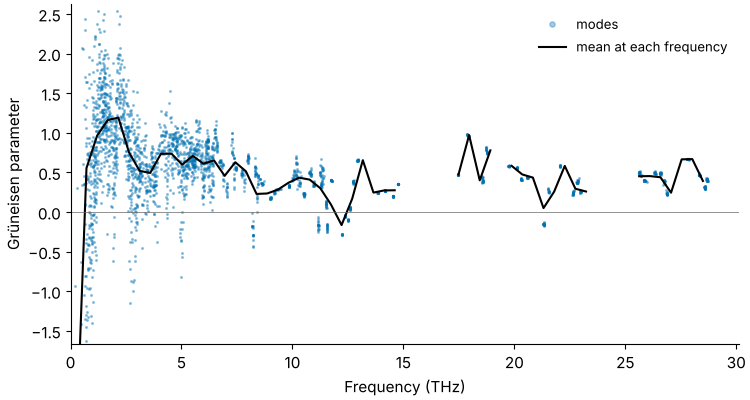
The volume Grüneisen parameters of 2,500 modes of S49 picked at random from the mesh, of which 31 lie outside the plot. A positive one softens as the crystal swells. Modes with a negative one hold 9.5% of the heat capacity at 300 K.

#### Expansion to first order

Warming at a fixed cell builds up a thermal pressure, positive in compression, whose slope with temperature is Σ c·γᵢ/V over the modes, where c is a mode's heat capacity. Letting the cell yield turns that into α = S·Σ c·γ/V. At 300 K, Cv = 2.5560 k per atom and V = 19.617 Å³ per atom, so Cv/V = 1.7989 MPa/K.

| Direction | γ, weighted by heat capacity | Thermal pressure's slope (MPa/K) | α (10⁻⁶/K) |
| --- | --- | --- | --- |
| xx | 0.604 | 1.087 | 9.13 |
| yy | 0.615 | 1.107 | 6.67 |
| zz | 0.702 | 1.264 | 8.37 |
| yz | 0.202 | 0.364 | 7.32 |
| xz | 0.125 | 0.225 | −2.29 |
| xy | 0.409 | 0.736 | 35.01 |

The first three add up to a volume coefficient of 24.2×10⁻⁶/K, and the shears are engineering strains. The tensor's principal values are −10.3, 8.9, 25.6×10⁻⁶/K. Zero-point motion alone swells the static cell by 0.37% in volume. The heat capacity at constant pressure adds T·V·α·C·α, which is 0.0238 k per atom at 300 K.

| T (K) | γ = αBV/Cv | α along a (10⁻⁶/K) | along b | along c | α volume | Volume over the static one (%) | Cp (J/(K mol of atoms)) |
| --- | --- | --- | --- | --- | --- | --- | --- |
| 30 | 0.619 | 6.34 | 6.52 | −0.12 | 7.64 | 0.374 | 5.365 |
| 40 | 0.625 | 6.77 | 7.92 | 1.56 | 10.30 | 0.383 | 7.164 |
| 50 | 0.615 | 7.04 | 9.03 | 2.98 | 12.36 | 0.394 | 8.728 |
| 75 | 0.587 | 7.48 | 10.92 | 5.63 | 15.98 | 0.430 | 11.846 |
| 100 | 0.564 | 7.81 | 11.99 | 7.35 | 18.29 | 0.473 | 14.122 |
| 125 | 0.546 | 8.07 | 12.63 | 8.51 | 19.85 | 0.521 | 15.830 |
| 150 | 0.533 | 8.29 | 13.02 | 9.34 | 20.97 | 0.572 | 17.158 |
| 200 | 0.514 | 8.64 | 13.46 | 10.44 | 22.47 | 0.681 | 19.096 |
| 250 | 0.502 | 8.91 | 13.70 | 11.14 | 23.47 | 0.796 | 20.453 |
| 300 | 0.494 | 9.13 | 13.85 | 11.61 | 24.17 | 0.915 | 21.449 |
| 350 | 0.488 | 9.30 | 13.95 | 11.94 | 24.70 | 1.037 | 22.200 |
| 400 | 0.484 | 9.44 | 14.03 | 12.19 | 25.09 | 1.162 | 22.778 |
| 450 | 0.481 | 9.55 | 14.09 | 12.37 | 25.39 | 1.288 | 23.231 |
| 500 | 0.479 | 9.64 | 14.13 | 12.50 | 25.63 | 1.416 | 23.592 |
| 600 | 0.475 | 9.76 | 14.19 | 12.70 | 25.97 | 1.674 | 24.128 |
| 700 | 0.474 | 9.85 | 14.23 | 12.82 | 26.19 | 1.935 | 24.507 |
| 800 | 0.472 | 9.91 | 14.26 | 12.90 | 26.34 | 2.197 | 24.790 |
| 900 | 0.471 | 9.95 | 14.28 | 12.96 | 26.45 | 2.461 | 25.014 |
| 1000 | 0.471 | 9.99 | 14.29 | 13.00 | 26.53 | 2.726 | 25.199 |

Under 30 K the mesh is too coarse for the few modes that count.

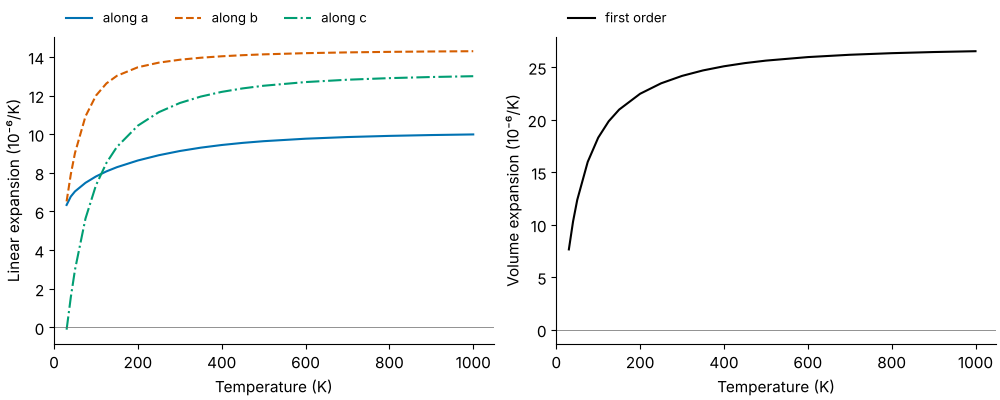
The coefficients of thermal expansion of S49, along the conventional cell's axes to first order (left) and of its volume (right).

#### The quasi-harmonic approximation over volume

At each of these volumes the cell's shape and the atoms were relaxed in the static potential, and the phonons were calculated again. Energies are in meV per atom, the static one being measured from the static minimum.

| Change (%) | Volume (Å³/atom) | Static energy | Static pressure (GPa) | Lowest mode (THz) | Mean (THz) | Phonons' free energy at 0 K | 300 K | 600 K | 900 K | In the fit |
| --- | --- | --- | --- | --- | --- | --- | --- | --- | --- | --- |
| −3.5 | 18.930 | 3.25 | 1.602 | 0.13 | 7.564 | 46.92 | −12.39 | −144.65 | −314.99 | no |
| −2.0 | 19.225 | 1.00 | 0.860 | 0.13 | 7.501 | 46.54 | −13.31 | −146.34 | −317.48 | no |
| −1.0 | 19.421 | 0.23 | 0.397 | 0.14 | 7.461 | 46.28 | −14.06 | −147.75 | −319.57 | no |
| 0.0 | 19.617 | 0.00 | 0.000 | 0.13 | 7.429 | 46.08 | −14.85 | −149.24 | −321.78 | no |
| 1.0 | 19.813 | 0.22 | −0.369 | 0.13 | 7.401 | 45.91 | −15.06 | −149.59 | −322.28 | no |
| 2.0 | 20.009 | 0.90 | −0.730 | 0.13 | 7.367 | 45.70 | −15.63 | −150.65 | −323.84 | no |
| 3.5 | 20.304 | 2.71 | −1.233 | 0.13 | 7.310 | 45.35 | −16.84 | −152.96 | −327.28 | no |
| 5.0 | 20.598 | 5.41 | −1.699 | 0.13 | 7.261 | 45.04 | −17.60 | −154.37 | −329.35 | no |
| 7.0 | 20.990 | 9.95 | −2.071 | 0.11 | 7.215 | 44.76 | −18.59 | −156.25 | −332.14 | no |
| 9.5 | 21.481 | 17.12 | −2.570 | 0.12 | 7.153 | 44.37 | −20.19 | −159.34 | −336.73 | no |

Modes that are imaginary or under 0.1 THz are left out of the sums, and take their entropy with them. So the fit uses the longest run of volumes round the static one in which a real lowest mode keeps a third of its frequency, the share that is left out changes by under 0.05%, the cell relaxed, and the results lie on smooth curves.

Fewer than five volumes remain, or the least free energy lies outside them even at 0 K, so this route gives no value.

#### Error bars

The first-order calculation was repeated with a supercell of 960 atoms, a mesh of 6×4×4 and strains of ±1.0%. Its lowest mode is 0.17 THz. At 300 K the two runs give the following.

| Run | α along a (10⁻⁶/K) | along b | along c | α volume | γ = αBV/Cv | Static B (GPa) | Cp (J/(K mol of atoms)) | Entropy (J/(K mol of atoms)) |
| --- | --- | --- | --- | --- | --- | --- | --- | --- |
| Main | 9.13 | 13.85 | 11.61 | 24.17 | 0.49 | 36.72 | 21.45 | 34.62 |
| Repeated | 12.37 | 16.35 | 8.54 | 28.43 | 0.60 | 37.92 | 21.45 | 34.62 |

| Value | Source | Arithmetic | Change |
| --- | --- | --- | --- |
| Volume expansion, first order (10⁻⁶/K) | supercell, mesh and strain | 28.43 − 24.17 | 4.26 |
| Grüneisen parameter, αBV/Cv | supercell, mesh and strain | 0.60 − 0.49 | 0.11 |
| Cp (J/(K mol of atoms)) | supercell, mesh and strain | 21.45 − 21.45 | 0.00 |
| Cp (J/(K mol of atoms)) | the expansion's bar | 2 × 4.26/44.76 × 0.20, which is Cp − Cv; 44.76 is the sum of the principal expansions without their signs | 0.04 |
| Vibrational entropy (J/(K mol of atoms)) | supercell, mesh and strain | 34.62 − 34.62 | 0.00 |
| Static bulk modulus (GPa) | supercell, mesh and strain | 37.92 − 36.72 | 1.20 |

A value's bar is the root of the sum of the squares of its changes, and at least one in the last place that is printed.

### The polymorph's values

| At 300 K | Value | Error bar | The bar covers |
| --- | --- | --- | --- |
| Volume expansion, first order (10⁻⁶/K) | 24.2 | ±4.3 | supercell, mesh and strain |
| Grüneisen parameter, αBV/Cv | 0.49 | ±0.11 | supercell, mesh and strain |
| Cp (J/(K mol of atoms)) | 21.45 | ±0.04 | supercell, mesh and strain; the expansion's bar |
| Vibrational entropy (J/(K mol of atoms)) | 34.62 | ±0.01 | supercell, mesh and strain |
| Static bulk modulus (GPa) | 36.7 | ±1.2 | supercell, mesh and strain |
| Cp (J/(g K)) | 0.340 | ±0.001 | supercell, mesh and strain; the expansion's bar |
| Debye temperature of the hot limit, from the mean square frequency (K) | 642 | not calculated | nothing |

The linear expansion of S49 at 300 K, to first order and in 10⁻⁶/K, is:

| Run | Along a | Along b | Along c | Least principal value | Middle | Greatest |
| --- | --- | --- | --- | --- | --- | --- |
| Main | 9.1 | 13.9 | 11.6 | −10.3 | 8.9 | 25.6 |
| Repeated with other settings | 12.4 | 16.4 | 8.5 | −4.5 | 6.3 | 26.6 |

As a test, six supercells were drawn from the harmonic phonons' own distribution of displacements, with zero-point motion. This is the rms force that the harmonic constants miss in them, as a share of the whole, at the first of 100, 300 and 600 K where it passes 40%. The test's supercell is smaller than the phonons', and has harmonic constants of its own. A large share need not shift an element's mean frequency much.

| T (K) | All atoms of S49 | B | Al | S | Se | Ag |
| --- | --- | --- | --- | --- | --- | --- |
| 300 | 32% | 23% | 23% | 28% | 33% | 57% |
| 600 | 50% | 29% | 32% | 39% | 45% | 77% |

No bar covers anharmonicity beyond the quasi-harmonic level or the functional's error. For S49 the route over volume gave too little to compare with, so the expansion's bar lacks the two theories' difference, which may be its largest part. For these phonons DFT's structure of S49 was relaxed afresh in the learned potential, which changed it by −1.1% in volume and up to 0.30 Å in an atom's place. The phonons are those of the result, which can differ from the search's structure too. In S49 50% of the rms force at 600 K isn't harmonic, so its values at that temperature and above are rough. For Ag in S49 57% of the rms force isn't harmonic at 300 K, so that element's motion is rough from there. No separate long-range electric term is added to the phonons, so the splitting of longitudinal from transverse optical modes is missing at Γ and rough near it. Values above room temperature assume that the phase survives.

## Inelastic neutron scattering of polymorph S49

The phonons here are calculated in the learned interatomic potential that was used for the structure search.

A neutron that creates a phonon loses that phonon's energy, so the scattering at each momentum transfer Q maps the spectrum. For one mode of angular frequency ω and eigenvector e, the strength is |Σ b·exp(−Q·U·Q/2)·(Q·e)/√m|²·(n + 1)·ħ/(2ω). Σ runs over the primitive cell's N atoms, b is the natural element's coherent scattering length in pymatgen's table, U the atom's mean square displacement, m its mass and n the mode's occupation. The dynamical matrix is taken at Q with the atoms' positions in its phases, so e already holds the phase factor through which the atoms interfere. S(Q, E) is the sum of the strengths in an energy bin, averaged over the directions of Q, and divided by N and by the bin's width. Modes under 0.1 THz are left out.

### Polymorph S49

The phonons are the learned potential's, from a supercell of 2160 atoms. In each of 40 shells of Q, 0.25 1/Å thick, 100 vectors were drawn at random. The table gives S(Q, E) in thousandths of fm² per meV and atom, averaged over ranges of Q in 1/Å. Empty rows are skipped. Below the optical modes the scattering comes from few of the vectors, and is the least sure. Warming fills the low modes, but its thermal factor also weakens every one-phonon line, so the warm spectrum can lie under the cold one at high energies.

| Energy (meV) | 20 K, Q 0 to 2 | 20 K, Q 2 to 4 | 20 K, Q 4 to 6 | 20 K, Q 6 to 8 | 20 K, Q 8 to 10 | 300 K, Q 2 to 10 |
| --- | --- | --- | --- | --- | --- | --- |
| 0.0 to 2.6 | 3.8 | 59.3 | 136.7 | 232.7 | 319.9 | 453.5 |
| 2.6 to 5.3 | 5.7 | 80.7 | 203.4 | 341.4 | 490.4 | 508.1 |
| 5.3 to 7.9 | 3.9 | 48.1 | 122.8 | 214.3 | 312.8 | 251.3 |
| 7.9 to 10.5 | 2.7 | 27.6 | 67.9 | 124.0 | 181.3 | 123.9 |
| 10.5 to 13.1 | 2.6 | 20.8 | 51.5 | 95.8 | 140.9 | 84.8 |
| 13.1 to 15.8 | 1.7 | 11.6 | 30.7 | 57.1 | 83.8 | 48.8 |
| 15.8 to 18.4 | 1.6 | 10.0 | 26.5 | 47.5 | 73.4 | 38.1 |
| 18.4 to 21.0 | 2.0 | 10.9 | 29.2 | 53.8 | 79.0 | 35.3 |
| 21.0 to 23.7 | 2.3 | 11.5 | 30.6 | 57.2 | 86.6 | 36.0 |
| 23.7 to 26.3 | 1.7 | 8.8 | 23.6 | 46.2 | 67.6 | 27.3 |
| 26.3 to 28.9 | 0.8 | 4.4 | 12.0 | 23.5 | 33.4 | 14.0 |
| 28.9 to 31.6 | 0.4 | 3.1 | 7.9 | 14.5 | 20.8 | 9.3 |
| 31.6 to 34.2 | 0.3 | 2.5 | 6.3 | 12.8 | 17.0 | 7.8 |
| 34.2 to 36.8 | 0.2 | 1.6 | 4.4 | 8.0 | 11.2 | 4.8 |
| 36.8 to 39.4 | 0.1 | 1.2 | 3.0 | 6.0 | 8.2 | 3.6 |
| 39.4 to 42.1 | 0.2 | 1.1 | 3.1 | 6.0 | 8.1 | 3.3 |
| 42.1 to 44.7 | 0.4 | 2.3 | 6.1 | 10.8 | 15.2 | 6.1 |
| 44.7 to 47.3 | 0.6 | 4.2 | 10.7 | 20.4 | 28.3 | 11.2 |
| 47.3 to 50.0 | 0.3 | 2.6 | 6.8 | 12.2 | 16.6 | 6.8 |
| 50.0 to 52.6 | 0.7 | 5.8 | 13.6 | 25.3 | 34.0 | 13.8 |
| 52.6 to 55.2 | 0.1 | 0.7 | 2.0 | 3.7 | 5.0 | 1.9 |
| 55.2 to 57.8 | 0.1 | 0.4 | 0.9 | 1.8 | 2.6 | 1.0 |
| 57.8 to 60.5 | 0.1 | 0.7 | 1.8 | 3.4 | 4.8 | 1.8 |
| 60.5 to 63.1 | 0.0 | 0.3 | 0.7 | 1.3 | 1.7 | 0.7 |
| 71.0 to 73.6 | 0.2 | 1.2 | 3.2 | 5.7 | 8.9 | 3.3 |
| 73.6 to 76.3 | 0.2 | 1.2 | 3.2 | 5.6 | 8.5 | 3.2 |
| 76.3 to 78.9 | 0.4 | 2.3 | 6.2 | 10.7 | 15.1 | 5.8 |
| 81.5 to 84.1 | 0.5 | 3.1 | 8.3 | 13.9 | 22.3 | 8.4 |
| 84.1 to 86.8 | 0.2 | 1.1 | 3.0 | 4.7 | 7.2 | 2.8 |
| 86.8 to 89.4 | 0.3 | 2.0 | 5.3 | 8.7 | 13.0 | 4.6 |
| 89.4 to 92.0 | 0.2 | 0.9 | 2.4 | 4.4 | 6.6 | 2.5 |
| 92.0 to 94.7 | 0.3 | 1.9 | 4.8 | 7.9 | 12.4 | 4.3 |
| 94.7 to 97.3 | 0.2 | 0.9 | 2.8 | 4.5 | 6.4 | 2.3 |
| 105.2 to 107.8 | 0.2 | 1.6 | 4.2 | 7.6 | 11.4 | 4.0 |
| 107.8 to 110.4 | 0.3 | 1.8 | 4.2 | 7.1 | 11.2 | 3.9 |
| 110.4 to 113.1 | 0.3 | 1.7 | 4.1 | 6.6 | 11.2 | 3.8 |
| 113.1 to 115.7 | 0.1 | 0.8 | 2.0 | 3.4 | 5.4 | 1.9 |
| 115.7 to 118.3 | 0.3 | 1.5 | 3.5 | 6.4 | 9.8 | 3.4 |
| 118.3 to 121.0 | 0.2 | 0.9 | 2.3 | 3.7 | 5.6 | 2.0 |

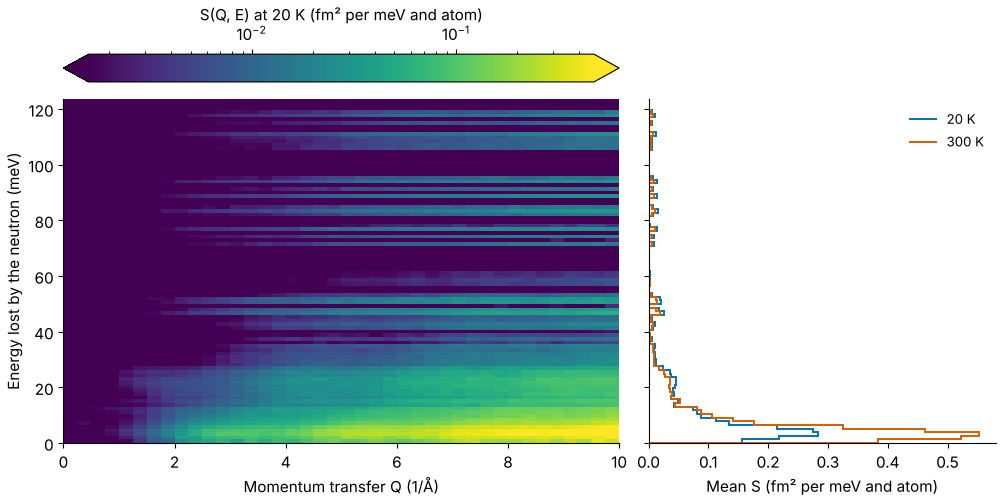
The coherent one-phonon scattering by a powder of S49 at 20 K (left, on a logarithmic scale), and its mean over Q from 2 to 10 1/Å at two temperatures (right). The speckle comes from sampling 100 vectors in each shell of Q.

These are the peaks of the mean spectrum at 20 K. A peak is a bin, 1.31 meV wide, that stands over three combined standard errors above the dip between it and any higher one. The search starts after the first bin that lies wholly above 0.1 THz, and at most the ten highest are listed.

| Energy (meV) | THz | S (fm² per meV and atom) | Standard error of S over ten batches of directions |
| --- | --- | --- | --- |
| 3.3 | 0.79 | 0.2827 | ±0.0026 |
| 15.1 | 3.66 | 0.0488 | ±0.0005 |
| 21.7 | 5.25 | 0.0465 | ±0.0005 |
| 46.7 | 11.29 | 0.0263 | ±0.0003 |
| 50.6 | 12.24 | 0.0206 | ±0.0004 |
| 76.9 | 18.60 | 0.0148 | ±0.0002 |
| 83.5 | 20.19 | 0.0159 | ±0.0002 |
| 88.7 | 21.46 | 0.0141 | ±0.0001 |
| 94.0 | 22.73 | 0.0135 | ±0.0003 |
| 111.1 | 26.86 | 0.0118 | ±0.0002 |

### Limits

As a test, six supercells were drawn from the harmonic phonons' own distribution of displacements, with zero-point motion. This is the rms force that the harmonic constants miss in them, as a share of the whole, at the first of 100, 300 and 600 K where it passes 40%. The test's supercell is smaller than the phonons', and has harmonic constants of its own. A large share need not shift an element's mean frequency much.

| T (K) | All atoms of S49 | B | Al | S | Se | Ag |
| --- | --- | --- | --- | --- | --- | --- |
| 300 | 32% | 23% | 23% | 28% | 33% | 57% |
| 600 | 50% | 29% | 32% | 39% | 45% | 77% |

The bars cover the sampling alone. Incoherent scattering, absorption, scattering by several phonons and the modes' widths are left out, as is which Q and E an instrument can reach. For these phonons DFT's structure of S49 was relaxed afresh in the learned potential, which changed it by −1.1% in volume and up to 0.30 Å in an atom's place. The phonons are those of the result, which can differ from the search's structure too. In S49 50% of the rms force at 600 K isn't harmonic, so its values at that temperature and above are rough. For Ag in S49 57% of the rms force isn't harmonic at 300 K, so that element's motion is rough from there. No separate long-range electric term is added to the phonons, so the splitting of longitudinal from transverse optical modes is missing at Γ and rough near it. Neutrons are strongly absorbed by natural B, and that absorption is left out.

## Powder patterns and thermal motion of polymorph S49

DFT here is VASP in r²SCAN+rVV10.

The phonons here are calculated in the learned interatomic potential that was used for the structure search.

A powder pattern is how a laboratory would recognise the phase. The lines' places follow from the cell by Bragg's law, λ = 2d sin θ, and their strengths from the structure factor F = Σ f·exp(−2π² g·U·g)·exp(2πi g·r), summed over the atoms. Here g is the reciprocal vector of length 1/d, r an atom's place, U its tensor of mean square displacements, and f its scattering strength. For X-rays f starts at the atomic number and falls with sin θ/λ, and for neutrons it's a fixed length, which doesn't grow with the atomic number. Both come from standard tables for neutral, natural atoms. The wavelength is set to λ = 1.5406 Å (copper Kα₁) throughout.

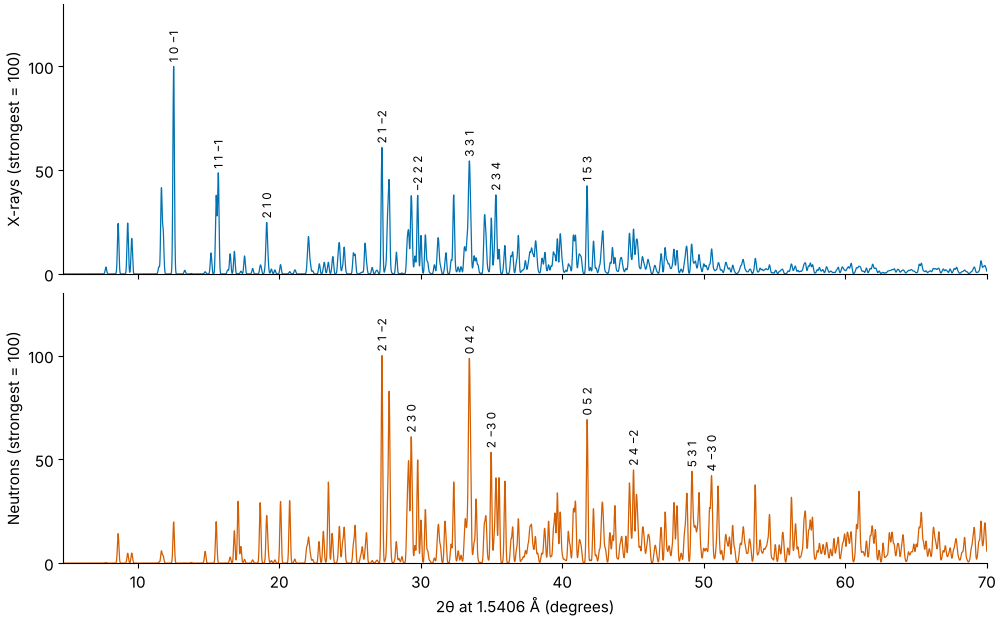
The calculated powder pattern of S49, for X-rays (top) and neutrons (bottom). Lines are given a full width of 0.12°, and some strong peaks are labelled, in the conventional cell of S49, by the reflection that adds the most at their top.

### Polymorph S49

DFT's static cell, in P1, has a = 9.721, b = 11.020 and c = 12.081 Å, with α = 70.4°, β = 82.2° and γ = 78.2°. The thermal strain comes from the learned potential's phonons in twelve strained cells. To first order it is the elastic compliance times Σ E·γ/V, where E is a mode's energy with its zero-point part, γ its Grüneisen tensor and V the volume. At 300 K that gives 0.35%, 0.45% and 0.45% along a, b and c. The cell then has a = 9.755, b = 11.070 and c = 12.136 Å, with α = 70.2°, β = 82.0° and γ = 77.7°, which is 0.9% larger in volume. The fractional coordinates are left as DFT's.

#### Thermal motion

An atom of mass m has U = Σ E·e·e*/(m·ω²), averaged over the mesh's wave vectors and summed over the branches, where E is a mode's energy with its zero-point part and e the atom's part of its eigenvector. These come from the learned potential's harmonic phonons, on a mesh of 8×6×6. A finite mesh misses a little of the longest waves' motion. At 300 K the distinct sites have the following, in Å², with B = 8π²U for the mean.

| Element and Wyckoff letter | x | y | z | Least U | Middle | Greatest | Mean U | B |
| --- | --- | --- | --- | --- | --- | --- | --- | --- |
| B a | 0.9478 | 0.1521 | 0.0789 | 0.0083 | 0.0102 | 0.0137 | 0.0108 | 0.85 |
| B a | 0.2375 | 0.3650 | 0.4389 | 0.0094 | 0.0131 | 0.0150 | 0.0125 | 0.99 |
| B a | 0.2100 | 0.0065 | 0.2254 | 0.0085 | 0.0104 | 0.0156 | 0.0115 | 0.91 |
| B a | 0.8951 | 0.7828 | 0.6620 | 0.0115 | 0.0130 | 0.0189 | 0.0145 | 1.14 |
| B a | 0.8802 | 0.1396 | 0.8421 | 0.0085 | 0.0106 | 0.0141 | 0.0110 | 0.87 |
| B a | 0.4679 | 0.1511 | 0.5734 | 0.0081 | 0.0101 | 0.0132 | 0.0105 | 0.83 |
| B a | 0.7356 | 0.3567 | 0.9284 | 0.0090 | 0.0116 | 0.0155 | 0.0120 | 0.95 |
| B a | 0.7236 | 0.0024 | 0.7171 | 0.0084 | 0.0118 | 0.0155 | 0.0119 | 0.94 |
| B a | 0.3950 | 0.7884 | 0.1688 | 0.0111 | 0.0168 | 0.0198 | 0.0159 | 1.25 |
| B a | 0.3649 | 0.1513 | 0.3344 | 0.0089 | 0.0111 | 0.0139 | 0.0113 | 0.89 |
| Al a | 0.4138 | 0.5372 | 0.8202 | 0.0111 | 0.0140 | 0.0200 | 0.0151 | 1.19 |
| Al a | 0.6539 | 0.2155 | 0.2718 | 0.0112 | 0.0131 | 0.0155 | 0.0132 | 1.05 |
| S a | 0.8552 | 0.9817 | 0.8171 | 0.0075 | 0.0093 | 0.0236 | 0.0135 | 1.06 |
| S a | 0.7074 | 0.8495 | 0.6949 | 0.0095 | 0.0141 | 0.0235 | 0.0157 | 1.24 |
| S a | 0.1258 | 0.5193 | 0.4149 | 0.0089 | 0.0221 | 0.0384 | 0.0231 | 1.83 |
| S a | 0.9627 | 0.6142 | 0.7192 | 0.0114 | 0.0222 | 0.0231 | 0.0189 | 1.49 |
| S a | 0.1949 | 0.2433 | 0.3844 | 0.0096 | 0.0117 | 0.0207 | 0.0140 | 1.10 |
| S a | 0.0885 | 0.1559 | 0.1751 | 0.0075 | 0.0102 | 0.0193 | 0.0123 | 0.97 |
| S a | 0.3864 | 0.3337 | 0.5268 | 0.0088 | 0.0106 | 0.0202 | 0.0132 | 1.04 |
| S a | 0.5243 | 0.0917 | 0.4377 | 0.0076 | 0.0103 | 0.0128 | 0.0102 | 0.81 |
| S a | 0.3419 | 0.9886 | 0.3238 | 0.0080 | 0.0101 | 0.0217 | 0.0133 | 1.05 |
| S a | 0.2077 | 0.8489 | 0.2052 | 0.0090 | 0.0133 | 0.0313 | 0.0179 | 1.41 |
| S a | 0.6238 | 0.5143 | 0.8995 | 0.0086 | 0.0133 | 0.0466 | 0.0228 | 1.80 |
| S a | 0.4551 | 0.6168 | 0.2198 | 0.0114 | 0.0214 | 0.0275 | 0.0201 | 1.59 |
| S a | 0.7001 | 0.2303 | 0.8785 | 0.0094 | 0.0100 | 0.0250 | 0.0148 | 1.17 |
| S a | 0.6150 | 0.1578 | 0.6597 | 0.0072 | 0.0112 | 0.0223 | 0.0136 | 1.07 |
| S a | 0.8794 | 0.3343 | 0.0163 | 0.0087 | 0.0095 | 0.0288 | 0.0157 | 1.24 |
| S a | 0.0192 | 0.0731 | 0.9598 | 0.0077 | 0.0108 | 0.0156 | 0.0114 | 0.90 |
| Se a | 0.7746 | 0.3603 | 0.3083 | 0.0119 | 0.0136 | 0.0188 | 0.0148 | 1.17 |
| Se a | 0.7837 | 0.0573 | 0.1798 | 0.0116 | 0.0117 | 0.0176 | 0.0137 | 1.08 |
| Se a | 0.7389 | 0.6780 | 0.4142 | 0.0200 | 0.0245 | 0.0384 | 0.0276 | 2.18 |
| Se a | 0.0164 | 0.8882 | 0.5288 | 0.0130 | 0.0178 | 0.0189 | 0.0165 | 1.31 |
| Se a | 0.9103 | 0.6519 | 0.0383 | 0.0150 | 0.0206 | 0.0267 | 0.0208 | 1.64 |
| Se a | 0.9735 | 0.2612 | 0.6897 | 0.0106 | 0.0130 | 0.0240 | 0.0159 | 1.25 |
| Se a | 0.2890 | 0.3551 | 0.8920 | 0.0110 | 0.0164 | 0.0257 | 0.0177 | 1.40 |
| Se a | 0.3417 | 0.0273 | 0.6886 | 0.0112 | 0.0133 | 0.0233 | 0.0159 | 1.26 |
| Se a | 0.2870 | 0.6976 | 0.9076 | 0.0118 | 0.0162 | 0.0226 | 0.0169 | 1.33 |
| Se a | 0.5271 | 0.9025 | 0.0652 | 0.0125 | 0.0181 | 0.0769 | 0.0358 | 2.83 |
| Se a | 0.4376 | 0.6168 | 0.6114 | 0.0135 | 0.0168 | 0.0247 | 0.0183 | 1.45 |
| Se a | 0.4388 | 0.2810 | 0.1763 | 0.0096 | 0.0153 | 0.0169 | 0.0139 | 1.10 |
| Ag a | 0.0055 | 0.5671 | 0.2393 | 0.0157 | 0.0333 | 0.0628 | 0.0373 | 2.94 |
| Ag a | 0.2048 | 0.3437 | 0.7041 | 0.0192 | 0.0314 | 0.1263 | 0.0590 | 4.66 |
| Ag a | 0.1807 | 0.6180 | 0.5679 | 0.0213 | 0.0295 | 0.0864 | 0.0457 | 3.61 |
| Ag a | 0.8708 | 0.8734 | 0.3648 | 0.0223 | 0.0276 | 0.0631 | 0.0376 | 2.97 |
| Ag a | 0.9203 | 0.1209 | 0.3903 | 0.0143 | 0.0261 | 0.0357 | 0.0254 | 2.00 |
| Ag a | 0.5786 | 0.8358 | 0.5141 | 0.0176 | 0.0329 | 0.0573 | 0.0360 | 2.84 |
| Ag a | 0.8031 | 0.2889 | 0.5305 | 0.0131 | 0.0312 | 0.0340 | 0.0261 | 2.06 |
| Ag a | 0.0927 | 0.0874 | 0.5801 | 0.0212 | 0.0244 | 0.0341 | 0.0266 | 2.10 |
| Ag a | 0.8624 | 0.5029 | 0.5861 | 0.0211 | 0.0378 | 0.1227 | 0.0606 | 4.78 |
| Ag a | 0.2865 | 0.8412 | 0.6143 | 0.0146 | 0.0399 | 0.1066 | 0.0537 | 4.24 |
| Ag a | 0.0472 | 0.7761 | 0.8116 | 0.0138 | 0.0248 | 0.0407 | 0.0264 | 2.09 |
| Ag a | 0.6507 | 0.6027 | 0.0643 | 0.0189 | 0.0286 | 0.0621 | 0.0365 | 2.88 |
| Ag a | 0.4723 | 0.8503 | 0.8824 | 0.0231 | 0.0259 | 0.1721 | 0.0737 | 5.82 |
| Ag a | 0.2774 | 0.0979 | 0.8819 | 0.0202 | 0.0255 | 0.1850 | 0.0769 | 6.07 |
| Ag a | 0.0409 | 0.8252 | 0.0641 | 0.0149 | 0.0328 | 0.0528 | 0.0335 | 2.65 |
| Ag a | 0.0961 | 0.4500 | 0.0265 | 0.0216 | 0.0256 | 0.1257 | 0.0576 | 4.55 |
| Ag a | 0.4618 | 0.1518 | 0.0145 | 0.0177 | 0.0256 | 0.0718 | 0.0384 | 3.03 |
| Ag a | 0.2906 | 0.5287 | 0.1309 | 0.0236 | 0.0386 | 0.0604 | 0.0409 | 3.23 |
| Ag a | 0.7640 | 0.7765 | 0.1848 | 0.0227 | 0.0470 | 0.1528 | 0.0742 | 5.86 |
| Ag a | 0.5688 | 0.5035 | 0.4295 | 0.0284 | 0.0335 | 0.0397 | 0.0339 | 2.68 |

| T (K) | Mean U of B | Mean U of Al | Mean U of S | Mean U of Se | Mean U of Ag |
| --- | --- | --- | --- | --- | --- |
| 0 | 0.0036 | 0.0029 | 0.0029 | 0.0021 | 0.0032 |
| 100 | 0.0058 | 0.0057 | 0.0061 | 0.0067 | 0.0153 |
| 200 | 0.0088 | 0.0098 | 0.0107 | 0.0128 | 0.0301 |
| 300 | 0.0122 | 0.0141 | 0.0157 | 0.0190 | 0.0450 |
| 400 | 0.0157 | 0.0186 | 0.0206 | 0.0252 | 0.0599 |
| 600 | 0.0228 | 0.0276 | 0.0307 | 0.0377 | 0.0898 |
| 900 | 0.0337 | 0.0412 | 0.0459 | 0.0565 | 0.1347 |

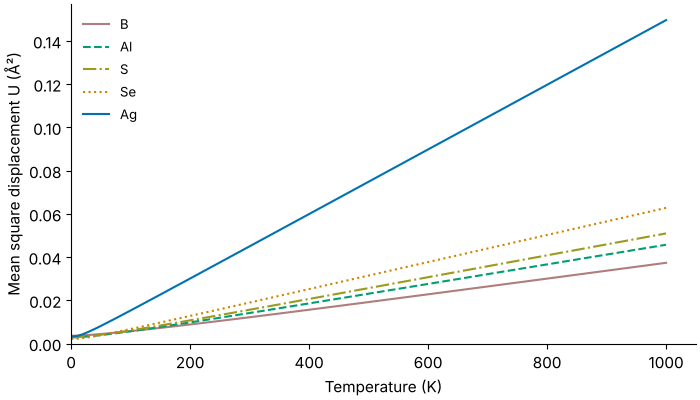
The harmonic mean square displacement along one direction in S49, averaged over directions and over each element's atoms. What remains at 0 K is zero-point motion.

#### The strongest X-ray line, worked through

For 1 0 −1, d = 7.0507 Å, so 2θ = 12.54° and sin θ/λ = 0.0709 per Å. Each element's sum is over its atoms in the calculated cell of 60, and holds their phases and thermal factors.

| Element | f (electrons) | Sum, real part | Imaginary part |
| --- | --- | --- | --- |
| B | 4.48 | 6.288 | −0.883 |
| Al | 11.97 | −1.560 | 0.121 |
| S | 15.01 | 9.317 | −2.756 |
| Se | 32.62 | −5.385 | 1.629 |
| Ag | 45.35 | −5.543 | 1.793 |

Adding f times each sum gives |F| = 292.1 electrons. The line's strength is |F|² times the number of equivalent reflections, 2, times the Lorentz and polarisation factor (1 + cos²2θ)/(sin²θ·cos θ) = 164.6. Neutrons have the same form without the factor 1 + cos²2θ.

#### Lines

From 2θ = 3.1° to 70°, 729 distinct reflections reach 1% of the strongest for X-rays or for neutrons. These are the 150 strongest. Reflections that overlap are listed apart.

| h k l | d (Å) | 2θ (°) | Equivalents | X-ray F (electrons) | X-ray strength (strongest = 100) | Neutron F (fm) | Neutron strength (strongest = 100) |
| --- | --- | --- | --- | --- | --- | --- | --- |
| 0 1 0 | 10.2478 | 8.62 | 2 | 98.7 | 24.3 | 14.1 | 14.2 |
| 1 0 0 | 9.5048 | 9.30 | 2 | 106.9 | 24.5 | 8.8 | 4.8 |
| 0 1 1 | 9.2219 | 9.58 | 2 | 92.0 | 17.1 | 9.2 | 4.9 |
| 1 0 1 | 7.5719 | 11.68 | 2 | 172.9 | 40.5 | 12.2 | 5.8 |
| 1 1 1 | 7.4916 | 11.80 | 2 | 122.3 | 19.8 | 9.4 | 3.4 |
| 1 0 −1 | 7.0507 | 12.54 | 2 | 292.1 | 100.0 | 24.2 | 19.8 |
| 0 1 2 | 5.8307 | 15.18 | 2 | 112.7 | 10.1 | 1.3 | 0.0 |
| 0 0 2 | 5.6945 | 15.55 | 2 | 221.8 | 37.3 | 30.0 | 20.0 |
| 1 1 −1 | 5.6399 | 15.70 | 2 | 255.0 | 48.3 | 1.4 | 0.0 |
| 0 2 1 | 5.3566 | 16.54 | 2 | 120.5 | 9.7 | 12.2 | 2.9 |
| 1 −1 1 | 5.2624 | 16.83 | 2 | 129.8 | 10.9 | 28.6 | 15.6 |
| 1 2 1 | 5.1821 | 17.10 | 2 | 15.4 | 0.1 | 40.2 | 29.8 |
| 0 2 0 | 5.1239 | 17.29 | 2 | 46.6 | 1.3 | 21.1 | 8.0 |
| 1 0 2 | 5.0486 | 17.55 | 2 | 121.2 | 8.7 | 10.2 | 1.8 |
| 2 0 0 | 4.7524 | 18.66 | 2 | 75.3 | 3.0 | 43.1 | 28.8 |
| 2 1 0 | 4.6397 | 19.11 | 2 | 211.6 | 22.2 | 37.8 | 21.1 |
| 0 1 −2 | 4.4148 | 20.10 | 2 | 100.3 | 4.5 | 47.0 | 29.7 |
| −1 2 1 | 4.2794 | 20.74 | 2 | 29.3 | 0.4 | 47.7 | 28.8 |
| 1 2 −1 | 4.0224 | 22.08 | 2 | 170.6 | 10.7 | 29.7 | 9.9 |
| 1 1 3 | 3.8962 | 22.81 | 2 | 7.0 | 0.0 | 28.0 | 8.2 |
| 2 2 0 | 3.8441 | 23.12 | 2 | 68.6 | 1.6 | 38.1 | 14.9 |
| 2 0 2 | 3.7859 | 23.48 | 2 | 124.4 | 5.0 | 61.9 | 38.1 |
| 2 2 2 | 3.7458 | 23.73 | 2 | 78.3 | 1.9 | 36.4 | 12.9 |
| 1 2 3 | 3.6674 | 24.25 | 2 | 195.8 | 11.6 | 40.6 | 15.4 |
| 1 3 1 | 3.6345 | 24.47 | 2 | 98.5 | 2.9 | 31.3 | 9.0 |
| 1 0 3 | 3.6168 | 24.59 | 2 | 206.2 | 12.5 | 42.7 | 16.6 |
| 2 0 −2 | 3.5253 | 25.24 | 2 | 186.3 | 9.6 | 31.1 | 8.4 |
| −1 1 3 | 3.5084 | 25.37 | 2 | 177.3 | 8.6 | 44.6 | 17.0 |
| 0 3 0 | 3.4159 | 26.06 | 2 | 203.7 | 10.8 | 13.8 | 1.5 |
| −2 1 2 | 3.4024 | 26.17 | 2 | 130.8 | 4.4 | 41.6 | 14.0 |
| 2 1 −2 | 3.2689 | 27.26 | 2 | 507.7 | 60.9 | 115.8 | 100.0 |
| 2 2 3 | 3.2241 | 27.65 | 2 | 243.0 | 13.5 | 44.3 | 14.2 |
| 3 1 1 | 3.2216 | 27.67 | 2 | 173.9 | 6.9 | 33.4 | 8.1 |
| −1 2 3 | 3.2098 | 27.77 | 2 | 414.9 | 39.1 | 100.8 | 73.3 |
| 2 3 2 | 3.1530 | 28.28 | 2 | 217.9 | 10.4 | 34.2 | 8.1 |
| 1 −1 3 | 3.0706 | 29.06 | 2 | 246.3 | 12.5 | 55.8 | 20.6 |
| 1 1 −3 | 3.0609 | 29.15 | 2 | 292.6 | 17.5 | 82.0 | 44.2 |
| 2 3 0 | 3.0438 | 29.32 | 2 | 370.9 | 27.8 | 87.2 | 49.5 |
| 3 2 1 | 3.0369 | 29.39 | 2 | 272.4 | 14.9 | 53.5 | 18.5 |
| 3 0 −1 | 2.9969 | 29.79 | 2 | 249.8 | 12.2 | 44.5 | 12.5 |
| −2 2 2 | 2.9968 | 29.79 | 2 | 325.0 | 20.7 | 71.0 | 31.8 |
| 2 −2 1 | 2.9743 | 30.02 | 2 | 272.7 | 14.3 | 51.7 | 16.6 |
| 3 1 −1 | 2.9448 | 30.33 | 2 | 312.4 | 18.4 | 64.4 | 25.3 |
| 2 0 −3 | 2.8667 | 31.17 | 2 | 206.1 | 7.5 | 37.5 | 8.2 |
| 3 0 2 | 2.8578 | 31.27 | 2 | 218.7 | 8.4 | 46.1 | 12.2 |
| 0 0 4 | 2.8472 | 31.39 | 2 | 145.4 | 3.7 | 37.5 | 8.0 |
| 2 2 −2 | 2.8200 | 31.70 | 2 | 125.0 | 2.7 | 56.6 | 18.0 |
| −3 1 1 | 2.8126 | 31.79 | 2 | 236.2 | 9.5 | 37.0 | 7.6 |
| 1 −3 1 | 2.7673 | 32.32 | 2 | 459.0 | 34.6 | 78.6 | 33.4 |
| −1 1 4 | 2.7621 | 32.39 | 2 | 205.4 | 6.9 | 44.7 | 10.8 |
| 2 2 4 | 2.7062 | 33.07 | 2 | 257.6 | 10.4 | 38.2 | 7.6 |
| 2 1 4 | 2.6996 | 33.16 | 2 | 221.0 | 7.6 | 59.5 | 18.3 |
| 1 3 4 | 2.6911 | 33.27 | 2 | 256.9 | 10.2 | 41.8 | 9.0 |
| 2 −1 3 | 2.6829 | 33.37 | 2 | 311.9 | 14.9 | 59.1 | 17.8 |
| 3 1 3 | 2.6816 | 33.39 | 2 | 169.3 | 4.4 | 46.2 | 10.9 |
| 0 4 2 | 2.6783 | 33.43 | 2 | 321.6 | 15.8 | 90.2 | 41.4 |
| 3 3 1 | 2.6770 | 33.45 | 2 | 367.9 | 20.6 | 77.5 | 30.5 |
| 3 2 3 | 2.6708 | 33.53 | 2 | 264.4 | 10.6 | 75.4 | 28.7 |
| 2 1 −3 | 2.6699 | 33.54 | 2 | 240.5 | 8.8 | 42.6 | 9.2 |
| 3 3 2 | 2.6515 | 33.78 | 2 | 235.4 | 8.3 | 42.5 | 9.0 |
| 0 3 4 | 2.6410 | 33.92 | 2 | 224.1 | 7.4 | 78.6 | 30.6 |
| −3 1 2 | 2.5987 | 34.49 | 2 | 320.7 | 14.7 | 46.0 | 10.2 |
| 1 4 3 | 2.5956 | 34.53 | 2 | 288.3 | 11.8 | 21.7 | 2.3 |
| 2 4 2 | 2.5910 | 34.59 | 2 | 262.4 | 9.7 | 52.7 | 13.3 |
| 0 3 −2 | 2.5874 | 34.64 | 2 | 233.4 | 7.7 | 46.7 | 10.4 |
| 2 −3 0 | 2.5648 | 34.96 | 2 | 206.9 | 5.9 | 80.4 | 30.3 |
| 0 4 0 | 2.5620 | 35.00 | 2 | 381.1 | 20.0 | 74.0 | 25.6 |
| 3 −1 2 | 2.5488 | 35.18 | 2 | 218.1 | 6.5 | 46.2 | 9.9 |
| 1 −2 3 | 2.5423 | 35.27 | 2 | 242.1 | 7.9 | 34.2 | 5.4 |
| 2 3 4 | 2.5407 | 35.30 | 2 | 339.4 | 15.6 | 66.0 | 20.0 |
| −2 3 2 | 2.5370 | 35.35 | 2 | 361.5 | 17.6 | 69.1 | 21.9 |
| 2 0 4 | 2.5243 | 35.53 | 2 | 260.5 | 9.1 | 83.6 | 31.8 |
| 3 0 3 | 2.5240 | 35.54 | 2 | 139.1 | 2.6 | 45.0 | 9.2 |
| −3 2 1 | 2.4959 | 35.95 | 2 | 275.4 | 9.9 | 92.8 | 38.3 |
| 1 −1 4 | 2.4681 | 36.37 | 2 | 255.4 | 8.3 | 49.7 | 10.8 |
| −1 4 1 | 2.4598 | 36.50 | 2 | 285.3 | 10.2 | 62.6 | 17.0 |
| 1 −3 2 | 2.4340 | 36.90 | 2 | 273.1 | 9.2 | 48.0 | 9.8 |
| 4 1 1 | 2.4338 | 36.90 | 2 | 271.9 | 9.1 | 51.7 | 11.3 |
| 0 2 5 | 2.3830 | 37.72 | 2 | 241.0 | 6.8 | 54.6 | 12.1 |
| 1 4 −1 | 2.3592 | 38.11 | 2 | 300.6 | 10.3 | 48.6 | 9.5 |
| −3 1 3 | 2.3239 | 38.72 | 2 | 175.7 | 3.4 | 51.5 | 10.3 |
| −1 4 3 | 2.3197 | 38.79 | 2 | 281.0 | 8.7 | 50.2 | 9.8 |
| 0 4 4 | 2.3055 | 39.04 | 2 | 200.3 | 4.4 | 72.2 | 20.0 |
| 2 −2 3 | 2.2866 | 39.37 | 2 | 303.3 | 9.8 | 63.0 | 15.0 |
| 2 4 4 | 2.2802 | 39.49 | 2 | 169.1 | 3.0 | 65.9 | 16.3 |
| 3 3 4 | 2.2710 | 39.66 | 2 | 349.8 | 12.8 | 76.8 | 22.0 |
| 3 −1 3 | 2.2707 | 39.66 | 2 | 196.1 | 4.0 | 56.2 | 11.8 |
| 2 −1 4 | 2.2605 | 39.85 | 2 | 383.0 | 15.2 | 74.4 | 20.4 |
| −1 2 5 | 2.2294 | 40.43 | 2 | 154.8 | 2.4 | 60.8 | 13.3 |
| 2 1 −4 | 2.2228 | 40.55 | 2 | 184.4 | 3.4 | 47.6 | 8.1 |
| 4 3 1 | 2.2104 | 40.79 | 2 | 305.1 | 9.2 | 59.0 | 12.3 |
| 4 3 2 | 2.2031 | 40.93 | 2 | 375.1 | 13.7 | 77.5 | 21.1 |
| −3 3 1 | 2.1633 | 41.72 | 2 | 349.5 | 11.4 | 52.0 | 9.2 |
| 1 5 3 | 2.1615 | 41.76 | 2 | 460.3 | 19.8 | 87.0 | 25.7 |
| 0 5 2 | 2.1609 | 41.77 | 2 | 363.1 | 12.3 | 98.6 | 33.0 |
| −2 4 2 | 2.1397 | 42.20 | 2 | 196.8 | 3.5 | 63.0 | 13.2 |
| 4 1 −2 | 2.1109 | 42.80 | 2 | 212.3 | 4.0 | 61.2 | 12.2 |
| −1 3 5 | 2.1076 | 42.87 | 2 | 426.5 | 16.0 | 72.9 | 17.2 |
| 3 2 −3 | 2.0855 | 43.35 | 2 | 119.5 | 1.2 | 55.7 | 9.8 |
| −4 1 2 | 2.0765 | 43.55 | 2 | 383.2 | 12.5 | 59.2 | 11.0 |
| 3 2 5 | 2.0689 | 43.72 | 2 | 300.8 | 7.6 | 93.2 | 27.2 |
| 3 −3 1 | 2.0477 | 44.20 | 2 | 219.2 | 4.0 | 55.4 | 9.4 |
| 3 4 −1 | 2.0348 | 44.49 | 2 | 175.9 | 2.5 | 65.2 | 12.9 |
| 4 2 4 | 2.0245 | 44.73 | 2 | 385.5 | 11.9 | 90.0 | 24.3 |
| 4 −2 0 | 2.0220 | 44.79 | 2 | 352.1 | 9.9 | 80.0 | 19.2 |
| 2 4 −2 | 2.0112 | 45.04 | 2 | 487.0 | 18.7 | 113.7 | 38.4 |
| −1 5 1 | 2.0033 | 45.23 | 2 | 268.4 | 5.6 | 55.4 | 9.1 |
| 1 1 6 | 1.9857 | 45.65 | 2 | 270.9 | 5.6 | 55.4 | 8.9 |
| 0 1 6 | 1.9833 | 45.71 | 2 | 214.0 | 3.5 | 58.7 | 10.0 |
| 1 5 −1 | 1.9347 | 46.93 | 2 | 209.5 | 3.2 | 56.7 | 8.9 |
| 2 3 6 | 1.9212 | 47.27 | 2 | 197.8 | 2.8 | 60.5 | 10.0 |
| 0 0 6 | 1.8982 | 47.88 | 2 | 323.6 | 7.2 | 79.5 | 16.9 |
| 5 0 1 | 1.8974 | 47.90 | 2 | 230.1 | 3.6 | 61.5 | 10.1 |
| 2 1 −5 | 1.8901 | 48.10 | 2 | 310.8 | 6.6 | 72.5 | 14.0 |
| 4 −2 2 | 1.8679 | 48.71 | 2 | 281.4 | 5.2 | 58.8 | 9.0 |
| 0 4 −3 | 1.8653 | 48.78 | 2 | 265.9 | 4.6 | 55.5 | 8.0 |
| 1 4 −3 | 1.8640 | 48.82 | 2 | 291.8 | 5.6 | 82.8 | 17.8 |
| 5 0 −1 | 1.8534 | 49.12 | 2 | 271.1 | 4.8 | 57.5 | 8.5 |
| 1 −3 4 | 1.8523 | 49.15 | 2 | 256.1 | 4.2 | 63.7 | 10.4 |
| 5 3 1 | 1.8508 | 49.19 | 2 | 262.6 | 4.4 | 96.9 | 24.0 |
| 4 3 −2 | 1.8471 | 49.29 | 2 | 240.7 | 3.7 | 71.4 | 13.0 |
| 1 2 −5 | 1.8381 | 49.55 | 2 | 125.8 | 1.0 | 59.2 | 8.8 |
| 1 −2 5 | 1.8340 | 49.67 | 2 | 211.0 | 2.8 | 61.8 | 9.6 |
| 2 4 6 | 1.8337 | 49.68 | 2 | 227.6 | 3.3 | 75.4 | 14.3 |
| −3 1 5 | 1.8090 | 50.41 | 2 | 154.2 | 1.5 | 72.5 | 12.9 |
| 4 −3 0 | 1.8051 | 50.52 | 2 | 222.0 | 3.0 | 75.3 | 13.9 |
| 4 5 2 | 1.8045 | 50.54 | 2 | 185.9 | 2.1 | 61.7 | 9.3 |
| 5 3 0 | 1.8038 | 50.56 | 2 | 285.7 | 4.9 | 63.6 | 9.9 |
| 0 6 2 | 1.8020 | 50.61 | 2 | 215.9 | 2.8 | 60.1 | 8.8 |
| 3 0 −5 | 1.7891 | 51.01 | 2 | 237.0 | 3.3 | 115.8 | 32.3 |
| 2 6 4 | 1.7560 | 52.04 | 2 | 219.1 | 2.7 | 71.0 | 11.7 |
| 5 −1 2 | 1.7328 | 52.79 | 2 | 245.3 | 3.3 | 59.7 | 8.1 |
| 2 6 0 | 1.7075 | 53.63 | 2 | 220.1 | 2.6 | 98.8 | 21.6 |
| 3 4 −3 | 1.6784 | 54.64 | 2 | 228.6 | 2.7 | 84.0 | 15.2 |
| 5 0 −3 | 1.6526 | 55.57 | 2 | 200.8 | 2.0 | 73.5 | 11.3 |
| 1 6 −1 | 1.6358 | 56.19 | 2 | 188.0 | 1.7 | 95.3 | 18.7 |
| 4 2 −4 | 1.6344 | 56.24 | 2 | 217.3 | 2.2 | 68.4 | 9.6 |
| −5 1 3 | 1.6273 | 56.51 | 2 | 168.9 | 1.3 | 75.0 | 11.5 |
| 4 −2 4 | 1.6006 | 57.53 | 2 | 280.6 | 3.6 | 88.3 | 15.5 |
| −1 6 5 | 1.5596 | 59.20 | 2 | 129.7 | 0.7 | 76.9 | 11.2 |
| 5 0 −4 | 1.5307 | 60.43 | 2 | 299.5 | 3.6 | 68.3 | 8.6 |
| 4 6 0 | 1.5219 | 60.82 | 2 | 202.6 | 1.6 | 68.6 | 8.6 |
| 5 −2 3 | 1.5184 | 60.97 | 2 | 159.6 | 1.0 | 82.2 | 12.3 |
| −2 6 4 | 1.5182 | 60.98 | 2 | 188.4 | 1.4 | 98.1 | 17.5 |
| 2 3 8 | 1.4930 | 62.12 | 2 | 198.1 | 1.5 | 79.5 | 11.2 |
| 2 4 8 | 1.4678 | 63.31 | 2 | 193.3 | 1.4 | 84.7 | 12.3 |
| 4 7 2 | 1.4369 | 64.84 | 2 | 175.5 | 1.1 | 70.0 | 8.1 |
| −3 6 3 | 1.4265 | 65.37 | 2 | 244.7 | 2.0 | 85.6 | 12.0 |
| 3 6 7 | 1.4197 | 65.72 | 2 | 144.3 | 0.7 | 71.9 | 8.4 |
| 7 1 −1 | 1.3499 | 69.59 | 2 | 253.5 | 1.9 | 74.6 | 8.4 |

### Limits

As a test, six supercells were drawn from the harmonic phonons' own distribution of displacements, with zero-point motion. This is the rms force that the harmonic constants miss in them, as a share of the whole, at the first of 100, 300 and 600 K where it passes 40%. The test's supercell is smaller than the phonons', and has harmonic constants of its own. A large share need not shift an element's mean frequency much.

| T (K) | All atoms of S49 | B | Al | S | Se | Ag |
| --- | --- | --- | --- | --- | --- | --- |
| 300 | 32% | 23% | 23% | 28% | 33% | 57% |
| 600 | 50% | 29% | 32% | 39% | 45% | 77% |

Texture, absorption, anomalous scattering and diffuse scattering are left out. The peaks' angles have no error bar, since the learned potential's relaxed structure is too far from DFT's for their lines to be compared. Neutrons are strongly absorbed by natural B, and that absorption is left out. For these phonons DFT's structure of S49 was relaxed afresh in the learned potential, which changed it by −1.1% in volume and up to 0.30 Å in an atom's place. Only the thermal motion and expansion come from the result, which can differ from the search's structure too. In S49 50% of the rms force at 600 K isn't harmonic, so its values at that temperature and above are rough. For Ag in S49 57% of the rms force isn't harmonic at 300 K, so that element's motion is rough from there. No separate long-range electric term is added to the phonons, so the splitting of longitudinal from transverse optical modes is missing at Γ and rough near it.

## Local structure and the atoms' vibrations of polymorph S49

The phonons here are calculated in the learned interatomic potential that was used for the structure search.

Total scattering and X-ray absorption fine structure see distances between atoms, blurred by vibration. Neighbours tend to move together, so the blur is less than their separate motions would give. For two atoms joined by the unit vector d, the mean square relative displacement is σ² = d·U₁·d + d·U₂·d − 2⟨(d·u₁)(d·u₂)⟩, where U is an atom's own mean square displacement and the last term is summed over all the phonons with their phases.

### Polymorph S49

The phonons are the learned potential's, from a supercell of 2160 atoms and a mesh of 8×6×6 wave vectors. Distances are those of its static structure, with no thermal expansion.

#### Near contacts

Each row is a set of contacts that symmetry makes equal, in the first shell of its two elements. Two elements are listed if their shortest distance is within 1.25 times the larger of their nearest-neighbour distances. A shell ends at the widest gap in their distances that begins within 1.35 times the shortest. σ² is in Å². The last column is the share of the two atoms' separate motion at 300 K that their moving together removes.

| Pair | Length (Å) | In the primitive cell | σ² at 20 K | σ² at 100 K | σ² at 200 K | σ² at 300 K | σ² at 450 K | σ² at 600 K | Correlation |
| --- | --- | --- | --- | --- | --- | --- | --- | --- | --- |
| B–S | 1.771 | 1 | 0.0024 | 0.0025 | 0.0025 | 0.0026 | 0.0030 | 0.0034 | 89% |
| B–S | 1.775 | 1 | 0.0024 | 0.0024 | 0.0025 | 0.0026 | 0.0029 | 0.0033 | 87% |
| B–S | 1.781 | 1 | 0.0025 | 0.0025 | 0.0025 | 0.0027 | 0.0030 | 0.0035 | 89% |
| B–S | 1.788 | 1 | 0.0024 | 0.0024 | 0.0025 | 0.0026 | 0.0030 | 0.0034 | 88% |
| B–S | 1.791 | 1 | 0.0024 | 0.0025 | 0.0025 | 0.0027 | 0.0030 | 0.0035 | 87% |
| B–S | 1.800 | 1 | 0.0025 | 0.0025 | 0.0026 | 0.0027 | 0.0031 | 0.0036 | 84% |
| B–S | 1.800 | 1 | 0.0025 | 0.0025 | 0.0026 | 0.0027 | 0.0031 | 0.0036 | 85% |
| B–S | 1.801 | 1 | 0.0025 | 0.0025 | 0.0025 | 0.0027 | 0.0030 | 0.0035 | 88% |
| B–S | 1.801 | 1 | 0.0025 | 0.0025 | 0.0026 | 0.0027 | 0.0031 | 0.0036 | 87% |
| B–S | 1.805 | 1 | 0.0025 | 0.0026 | 0.0026 | 0.0028 | 0.0031 | 0.0036 | 83% |
| B–S | 1.818 | 1 | 0.0026 | 0.0026 | 0.0027 | 0.0028 | 0.0033 | 0.0038 | 87% |
| B–S | 1.821 | 1 | 0.0026 | 0.0026 | 0.0027 | 0.0028 | 0.0033 | 0.0038 | 89% |
| B–S | 1.835 | 1 | 0.0026 | 0.0027 | 0.0027 | 0.0029 | 0.0034 | 0.0040 | 87% |
| B–S | 1.844 | 1 | 0.0027 | 0.0027 | 0.0028 | 0.0030 | 0.0035 | 0.0041 | 85% |
| B–S | 1.855 | 1 | 0.0029 | 0.0029 | 0.0030 | 0.0032 | 0.0038 | 0.0045 | 91% |
| B–S | 1.864 | 1 | 0.0029 | 0.0029 | 0.0031 | 0.0033 | 0.0039 | 0.0047 | 89% |
| B–S | 1.894 | 1 | 0.0030 | 0.0031 | 0.0032 | 0.0034 | 0.0041 | 0.0049 | 85% |
| B–S | 1.901 | 1 | 0.0030 | 0.0031 | 0.0032 | 0.0034 | 0.0040 | 0.0048 | 84% |
| B–S | 1.905 | 1 | 0.0031 | 0.0031 | 0.0032 | 0.0035 | 0.0041 | 0.0049 | 82% |
| B–S | 1.906 | 1 | 0.0030 | 0.0031 | 0.0032 | 0.0034 | 0.0041 | 0.0048 | 78% |
| B–S | 1.907 | 1 | 0.0031 | 0.0031 | 0.0032 | 0.0035 | 0.0042 | 0.0050 | 82% |
| B–S | 1.908 | 1 | 0.0031 | 0.0032 | 0.0033 | 0.0036 | 0.0043 | 0.0051 | 83% |
| B–S | 1.918 | 1 | 0.0032 | 0.0032 | 0.0033 | 0.0036 | 0.0043 | 0.0052 | 81% |
| B–S | 1.928 | 1 | 0.0032 | 0.0032 | 0.0034 | 0.0037 | 0.0044 | 0.0053 | 78% |
| B–S | 1.931 | 1 | 0.0033 | 0.0033 | 0.0035 | 0.0038 | 0.0046 | 0.0056 | 81% |
| B–S | 1.933 | 1 | 0.0033 | 0.0034 | 0.0035 | 0.0039 | 0.0048 | 0.0058 | 79% |
| B–S | 1.944 | 1 | 0.0034 | 0.0034 | 0.0036 | 0.0039 | 0.0048 | 0.0058 | 78% |
| B–S | 1.983 | 1 | 0.0037 | 0.0037 | 0.0040 | 0.0045 | 0.0056 | 0.0069 | 75% |
| B–Se | 1.986 | 1 | 0.0027 | 0.0028 | 0.0030 | 0.0033 | 0.0040 | 0.0049 | 90% |
| B–Se | 2.020 | 1 | 0.0030 | 0.0030 | 0.0032 | 0.0037 | 0.0046 | 0.0056 | 89% |
| B–Se | 2.052 | 1 | 0.0031 | 0.0031 | 0.0033 | 0.0038 | 0.0047 | 0.0058 | 85% |
| B–Se | 2.083 | 1 | 0.0033 | 0.0034 | 0.0037 | 0.0042 | 0.0053 | 0.0066 | 83% |
| B–Se | 2.085 | 1 | 0.0033 | 0.0034 | 0.0037 | 0.0043 | 0.0055 | 0.0069 | 83% |
| B–Se | 2.093 | 1 | 0.0033 | 0.0034 | 0.0037 | 0.0043 | 0.0054 | 0.0067 | 84% |
| Ag–B | 2.507 | 1 | 0.0060 | 0.0079 | 0.0117 | 0.0161 | 0.0231 | 0.0303 | 44% |
| Al–S | 2.295 | 1 | 0.0029 | 0.0030 | 0.0034 | 0.0042 | 0.0056 | 0.0071 | 81% |
| Al–S | 2.372 | 1 | 0.0033 | 0.0035 | 0.0043 | 0.0055 | 0.0075 | 0.0096 | 80% |
| Al–Se | 2.332 | 1 | 0.0022 | 0.0023 | 0.0027 | 0.0033 | 0.0045 | 0.0057 | 86% |
| Al–Se | 2.368 | 1 | 0.0024 | 0.0025 | 0.0029 | 0.0037 | 0.0050 | 0.0064 | 90% |
| Al–Se | 2.381 | 1 | 0.0024 | 0.0025 | 0.0030 | 0.0037 | 0.0050 | 0.0065 | 84% |
| Al–Se | 2.391 | 1 | 0.0025 | 0.0026 | 0.0032 | 0.0040 | 0.0055 | 0.0071 | 86% |
| Al–Se | 2.394 | 1 | 0.0026 | 0.0027 | 0.0033 | 0.0042 | 0.0058 | 0.0075 | 87% |
| Al–Se | 2.422 | 1 | 0.0026 | 0.0028 | 0.0034 | 0.0044 | 0.0061 | 0.0078 | 82% |
| Ag–S | 2.405 | 1 | 0.0023 | 0.0026 | 0.0036 | 0.0047 | 0.0067 | 0.0087 | 88% |
| Ag–S | 2.495 | 1 | 0.0029 | 0.0034 | 0.0050 | 0.0068 | 0.0098 | 0.0128 | 84% |
| Ag–S | 2.546 | 1 | 0.0032 | 0.0043 | 0.0068 | 0.0095 | 0.0139 | 0.0183 | 73% |
| Ag–S | 2.565 | 1 | 0.0034 | 0.0052 | 0.0085 | 0.0121 | 0.0177 | 0.0234 | 77% |
| Ag–S | 2.571 | 1 | 0.0035 | 0.0048 | 0.0076 | 0.0108 | 0.0157 | 0.0208 | 84% |
| Ag–S | 2.579 | 1 | 0.0037 | 0.0055 | 0.0090 | 0.0129 | 0.0189 | 0.0250 | 77% |
| Ag–S | 2.581 | 1 | 0.0037 | 0.0054 | 0.0087 | 0.0125 | 0.0183 | 0.0242 | 76% |
| Ag–S | 2.602 | 1 | 0.0039 | 0.0071 | 0.0124 | 0.0179 | 0.0265 | 0.0351 | 63% |
| Ag–S | 2.613 | 1 | 0.0036 | 0.0056 | 0.0093 | 0.0133 | 0.0195 | 0.0258 | 59% |
| Ag–S | 2.621 | 1 | 0.0040 | 0.0058 | 0.0095 | 0.0137 | 0.0201 | 0.0266 | 73% |
| Ag–S | 2.627 | 1 | 0.0042 | 0.0068 | 0.0115 | 0.0167 | 0.0246 | 0.0326 | 70% |
| Ag–S | 2.627 | 1 | 0.0040 | 0.0066 | 0.0113 | 0.0163 | 0.0240 | 0.0317 | 60% |
| Ag–S | 2.632 | 1 | 0.0038 | 0.0066 | 0.0113 | 0.0163 | 0.0240 | 0.0318 | 52% |
| Ag–S | 2.636 | 1 | 0.0048 | 0.0092 | 0.0164 | 0.0239 | 0.0355 | 0.0471 | 66% |
| Ag–S | 2.654 | 1 | 0.0043 | 0.0065 | 0.0109 | 0.0157 | 0.0231 | 0.0306 | 67% |
| Ag–S | 2.669 | 1 | 0.0045 | 0.0075 | 0.0129 | 0.0188 | 0.0277 | 0.0368 | 69% |
| Ag–S | 2.676 | 1 | 0.0040 | 0.0066 | 0.0113 | 0.0164 | 0.0241 | 0.0319 | 58% |
| Ag–S | 2.697 | 1 | 0.0050 | 0.0085 | 0.0149 | 0.0216 | 0.0320 | 0.0425 | 62% |
| Ag–S | 2.720 | 1 | 0.0052 | 0.0111 | 0.0203 | 0.0298 | 0.0443 | 0.0589 | 54% |
| Ag–S | 2.743 | 1 | 0.0048 | 0.0095 | 0.0170 | 0.0248 | 0.0368 | 0.0488 | 48% |
| Ag–S | 2.774 | 1 | 0.0060 | 0.0140 | 0.0259 | 0.0382 | 0.0569 | 0.0757 | 43% |
| Ag–S | 2.783 | 1 | 0.0056 | 0.0101 | 0.0181 | 0.0264 | 0.0392 | 0.0520 | 49% |
| Ag–S | 2.930 | 1 | 0.0127 | 0.0458 | 0.0895 | 0.1337 | 0.2001 | 0.2666 | 11% |
| Ag–Se | 2.498 | 1 | 0.0019 | 0.0023 | 0.0034 | 0.0047 | 0.0069 | 0.0090 | 90% |
| Ag–Se | 2.541 | 1 | 0.0020 | 0.0025 | 0.0038 | 0.0053 | 0.0078 | 0.0102 | 81% |
| Ag–Se | 2.548 | 1 | 0.0021 | 0.0027 | 0.0043 | 0.0060 | 0.0088 | 0.0117 | 89% |
| Ag–Se | 2.551 | 1 | 0.0021 | 0.0027 | 0.0043 | 0.0062 | 0.0090 | 0.0119 | 90% |
| Ag–Se | 2.556 | 1 | 0.0022 | 0.0031 | 0.0050 | 0.0072 | 0.0106 | 0.0140 | 81% |
| Ag–Se | 2.560 | 1 | 0.0022 | 0.0031 | 0.0051 | 0.0073 | 0.0108 | 0.0143 | 78% |
| Ag–Se | 2.572 | 1 | 0.0022 | 0.0029 | 0.0047 | 0.0067 | 0.0098 | 0.0129 | 75% |
| Ag–Se | 2.573 | 1 | 0.0022 | 0.0028 | 0.0045 | 0.0064 | 0.0094 | 0.0124 | 86% |
| Ag–Se | 2.578 | 1 | 0.0022 | 0.0029 | 0.0046 | 0.0066 | 0.0096 | 0.0127 | 87% |
| Ag–Se | 2.582 | 1 | 0.0023 | 0.0031 | 0.0051 | 0.0073 | 0.0107 | 0.0142 | 82% |
| Ag–Se | 2.582 | 1 | 0.0021 | 0.0027 | 0.0043 | 0.0061 | 0.0089 | 0.0117 | 77% |
| Ag–Se | 2.590 | 1 | 0.0022 | 0.0030 | 0.0048 | 0.0069 | 0.0101 | 0.0133 | 78% |
| Ag–Se | 2.593 | 1 | 0.0023 | 0.0032 | 0.0052 | 0.0075 | 0.0110 | 0.0145 | 76% |
| Ag–Se | 2.594 | 1 | 0.0023 | 0.0032 | 0.0052 | 0.0074 | 0.0109 | 0.0144 | 84% |
| Ag–Se | 2.594 | 1 | 0.0026 | 0.0043 | 0.0075 | 0.0109 | 0.0161 | 0.0213 | 92% |
| Ag–Se | 2.595 | 1 | 0.0024 | 0.0031 | 0.0050 | 0.0071 | 0.0105 | 0.0138 | 86% |
| Ag–Se | 2.607 | 1 | 0.0024 | 0.0035 | 0.0059 | 0.0084 | 0.0124 | 0.0164 | 81% |
| Ag–Se | 2.615 | 1 | 0.0025 | 0.0040 | 0.0068 | 0.0098 | 0.0145 | 0.0192 | 72% |
| Ag–Se | 2.615 | 1 | 0.0026 | 0.0042 | 0.0073 | 0.0106 | 0.0157 | 0.0208 | 79% |
| Ag–Se | 2.616 | 1 | 0.0024 | 0.0035 | 0.0058 | 0.0083 | 0.0122 | 0.0161 | 80% |
| Ag–Se | 2.617 | 1 | 0.0025 | 0.0037 | 0.0063 | 0.0091 | 0.0135 | 0.0178 | 69% |
| Ag–Se | 2.621 | 1 | 0.0026 | 0.0038 | 0.0064 | 0.0093 | 0.0137 | 0.0182 | 80% |
| Ag–Se | 2.626 | 1 | 0.0026 | 0.0039 | 0.0066 | 0.0095 | 0.0140 | 0.0185 | 79% |
| Ag–Se | 2.633 | 1 | 0.0030 | 0.0059 | 0.0107 | 0.0157 | 0.0232 | 0.0309 | 85% |
| Ag–Se | 2.638 | 1 | 0.0024 | 0.0033 | 0.0055 | 0.0079 | 0.0116 | 0.0153 | 73% |
| Ag–Se | 2.653 | 1 | 0.0029 | 0.0054 | 0.0095 | 0.0139 | 0.0206 | 0.0274 | 71% |
| Ag–Se | 2.657 | 1 | 0.0028 | 0.0050 | 0.0087 | 0.0127 | 0.0188 | 0.0250 | 72% |
| Ag–Se | 2.658 | 1 | 0.0026 | 0.0039 | 0.0066 | 0.0095 | 0.0140 | 0.0186 | 80% |
| Ag–Se | 2.662 | 1 | 0.0029 | 0.0049 | 0.0085 | 0.0124 | 0.0184 | 0.0244 | 73% |
| Ag–Se | 2.686 | 1 | 0.0031 | 0.0053 | 0.0093 | 0.0136 | 0.0202 | 0.0268 | 89% |
| Ag–Se | 2.691 | 1 | 0.0030 | 0.0051 | 0.0089 | 0.0131 | 0.0194 | 0.0257 | 70% |
| Ag–Se | 2.696 | 1 | 0.0030 | 0.0050 | 0.0087 | 0.0127 | 0.0188 | 0.0249 | 77% |
| Ag–Se | 2.703 | 1 | 0.0031 | 0.0058 | 0.0104 | 0.0152 | 0.0226 | 0.0301 | 73% |
| Ag–Se | 2.719 | 1 | 0.0029 | 0.0047 | 0.0082 | 0.0120 | 0.0178 | 0.0236 | 68% |
| Ag–Se | 2.726 | 1 | 0.0031 | 0.0050 | 0.0087 | 0.0127 | 0.0189 | 0.0250 | 78% |
| Ag–Se | 2.726 | 1 | 0.0034 | 0.0068 | 0.0123 | 0.0181 | 0.0269 | 0.0357 | 59% |
| Ag–Se | 2.733 | 1 | 0.0035 | 0.0070 | 0.0127 | 0.0187 | 0.0278 | 0.0370 | 62% |
| Ag–Se | 2.784 | 1 | 0.0035 | 0.0068 | 0.0123 | 0.0181 | 0.0269 | 0.0358 | 58% |
| Ag–Se | 2.795 | 1 | 0.0050 | 0.0142 | 0.0272 | 0.0404 | 0.0604 | 0.0804 | 27% |
| Ag–Se | 2.822 | 1 | 0.0039 | 0.0076 | 0.0140 | 0.0206 | 0.0306 | 0.0407 | 57% |
| Ag–Se | 2.834 | 1 | 0.0036 | 0.0068 | 0.0124 | 0.0183 | 0.0271 | 0.0361 | 66% |
| Ag–Se | 2.910 | 1 | 0.0046 | 0.0111 | 0.0209 | 0.0310 | 0.0463 | 0.0616 | 31% |
| Ag–Se | 2.923 | 1 | 0.0048 | 0.0129 | 0.0246 | 0.0365 | 0.0545 | 0.0725 | 25% |
| Ag–Se | 2.931 | 1 | 0.0072 | 0.0233 | 0.0454 | 0.0677 | 0.1014 | 0.1351 | 33% |
| Ag–Se | 3.037 | 1 | 0.0112 | 0.0424 | 0.0836 | 0.1251 | 0.1874 | 0.2497 | 7% |
| Ag–Se | 3.106 | 1 | 0.0090 | 0.0316 | 0.0619 | 0.0925 | 0.1385 | 0.1845 | −14% |
| Ag–Se | 3.116 | 1 | 0.0083 | 0.0272 | 0.0532 | 0.0795 | 0.1190 | 0.1585 | 28% |
| Ag–Ag | 2.861 | 1 | 0.0033 | 0.0059 | 0.0107 | 0.0158 | 0.0235 | 0.0312 | 72% |
| Ag–Ag | 2.865 | 1 | 0.0037 | 0.0077 | 0.0143 | 0.0211 | 0.0315 | 0.0419 | 84% |
| Ag–Ag | 2.886 | 1 | 0.0041 | 0.0095 | 0.0180 | 0.0266 | 0.0397 | 0.0529 | 90% |
| Ag–Ag | 2.900 | 1 | 0.0040 | 0.0086 | 0.0162 | 0.0240 | 0.0358 | 0.0476 | 77% |
| Ag–Ag | 2.901 | 1 | 0.0034 | 0.0063 | 0.0115 | 0.0169 | 0.0251 | 0.0334 | 69% |
| Ag–Ag | 2.923 | 1 | 0.0035 | 0.0068 | 0.0124 | 0.0184 | 0.0273 | 0.0363 | 59% |
| Ag–Ag | 2.945 | 1 | 0.0045 | 0.0106 | 0.0201 | 0.0298 | 0.0445 | 0.0592 | 83% |
| Ag–Ag | 2.947 | 1 | 0.0045 | 0.0098 | 0.0185 | 0.0274 | 0.0409 | 0.0544 | 74% |
| Ag–Ag | 2.947 | 1 | 0.0042 | 0.0097 | 0.0184 | 0.0272 | 0.0407 | 0.0541 | 48% |
| Ag–Ag | 2.948 | 1 | 0.0044 | 0.0099 | 0.0186 | 0.0276 | 0.0413 | 0.0549 | 60% |
| Ag–Ag | 2.982 | 1 | 0.0049 | 0.0129 | 0.0248 | 0.0368 | 0.0550 | 0.0733 | 40% |
| Ag–Ag | 3.007 | 1 | 0.0057 | 0.0168 | 0.0326 | 0.0486 | 0.0727 | 0.0968 | 57% |
| Ag–Ag | 3.014 | 1 | 0.0050 | 0.0122 | 0.0234 | 0.0348 | 0.0519 | 0.0692 | 63% |
| Ag–Ag | 3.020 | 1 | 0.0044 | 0.0103 | 0.0196 | 0.0291 | 0.0434 | 0.0577 | 43% |
| Ag–Ag | 3.044 | 1 | 0.0060 | 0.0170 | 0.0329 | 0.0491 | 0.0734 | 0.0978 | 78% |
| Ag–Ag | 3.059 | 1 | 0.0052 | 0.0132 | 0.0253 | 0.0376 | 0.0562 | 0.0748 | 42% |
| Ag–Ag | 3.105 | 1 | 0.0058 | 0.0155 | 0.0299 | 0.0445 | 0.0665 | 0.0886 | 40% |
| Ag–Ag | 3.121 | 1 | 0.0064 | 0.0199 | 0.0387 | 0.0578 | 0.0865 | 0.1152 | 21% |
| Ag–Ag | 3.121 | 1 | 0.0085 | 0.0288 | 0.0565 | 0.0844 | 0.1263 | 0.1684 | 19% |
| Ag–Ag | 3.164 | 1 | 0.0075 | 0.0240 | 0.0469 | 0.0700 | 0.1048 | 0.1397 | 18% |
| Ag–Ag | 3.168 | 1 | 0.0061 | 0.0180 | 0.0348 | 0.0519 | 0.0777 | 0.1035 | 9% |
| Ag–Ag | 3.180 | 1 | 0.0060 | 0.0168 | 0.0324 | 0.0484 | 0.0723 | 0.0963 | 15% |
| Ag–Ag | 3.292 | 1 | 0.0089 | 0.0300 | 0.0590 | 0.0882 | 0.1321 | 0.1760 | 5% |
| Ag–Ag | 3.294 | 1 | 0.0078 | 0.0264 | 0.0517 | 0.0772 | 0.1156 | 0.1541 | −7% |
| Ag–Ag | 3.351 | 1 | 0.0091 | 0.0314 | 0.0617 | 0.0922 | 0.1381 | 0.1841 | 9% |

Where a shell is narrow, a measurement sees its thermal σ² and the static variance of its lengths added together. By kind, and split at any gap of over 0.2 Å, these are:

| Pair | Contacts in the primitive cell | Mean length (Å) | Static variance (Å²) | Thermal σ² at 20 K (Å²) | At 300 K | Range of lengths (Å) | Range of σ² at 300 K |
| --- | --- | --- | --- | --- | --- | --- | --- |
| B–S | 28 | 1.857 | 0.0037 | 0.0028 | 0.0032 | 1.771 to 1.983 | 0.0026 to 0.0045 |
| B–Se | 6 | 2.053 | 0.0015 | 0.0031 | 0.0039 | 1.986 to 2.093 | 0.0033 to 0.0043 |
| Ag–B | 1 | 2.507 | 0.0000 | 0.0060 | 0.0161 | 2.507 to 2.507 | 0.0161 to 0.0161 |
| Al–S | 2 | 2.333 | 0.0015 | 0.0031 | 0.0048 | 2.295 to 2.372 | 0.0042 to 0.0055 |
| Al–Se | 6 | 2.381 | 0.0008 | 0.0024 | 0.0039 | 2.332 to 2.422 | 0.0033 to 0.0044 |
| Ag–S | 23 | 2.641 | 0.0109 | 0.0045 | 0.0223 | 2.405 to 2.930 | 0.0047 to 0.1337 |
| Ag–Se | 47 | 2.686 | 0.0211 | 0.0033 | 0.0190 | 2.498 to 3.116 | 0.0047 to 0.1251 |
| Ag–Ag | 25 | 3.042 | 0.0189 | 0.0055 | 0.0434 | 2.861 to 3.351 | 0.0158 to 0.0922 |

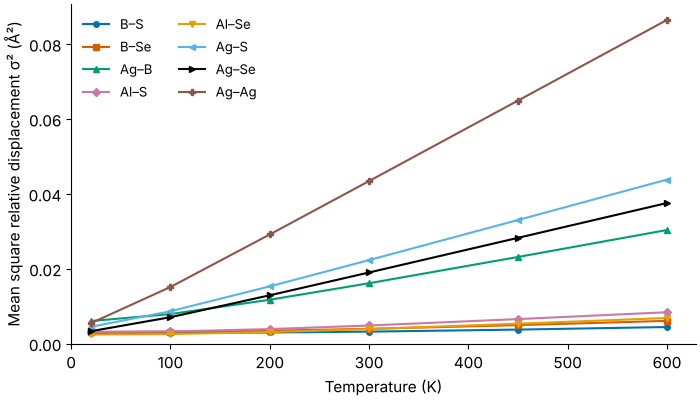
The mean σ² of each kind of near contact in S49. A stiff bond has a small value that rises slowly.

#### Pair distribution

Every pair within 13.5 Å adds a Gaussian of variance σ² at its distance. With ρᵢⱼ(r) the pairs of two elements per Å and per atom, each counted from both of its atoms, ρ the atoms per Å³ and w an element's weight, G(r) = Σ wᵢ·wⱼ·ρᵢⱼ(r)/(⟨w⟩²·r) − 4πr·ρ. Here ρ = 1/19.617. For X-rays w is taken as the atomic number, and for neutrons it is the natural element's scattering length in pymatgen's table. At 300 K, in 1/Å²:

| r (Å) | X-rays | neutrons |
| --- | --- | --- |
| 1.20 | −0.77 | −0.77 |
| 1.30 | −0.83 | −0.83 |
| 1.40 | −0.90 | −0.90 |
| 1.50 | −0.96 | −0.96 |
| 1.60 | −1.02 | −1.02 |
| 1.70 | −1.05 | −0.89 |
| 1.80 | −0.92 | 0.03 |
| 1.90 | −1.01 | −0.14 |
| 2.00 | −1.13 | −0.35 |
| 2.10 | −1.24 | −0.70 |
| 2.20 | −1.36 | −1.26 |
| 2.30 | −1.17 | −1.08 |
| 2.40 | −0.46 | −0.44 |
| 2.50 | 1.45 | 0.84 |
| 2.60 | 2.99 | 1.94 |
| 2.70 | 2.01 | 1.04 |
| 2.80 | 0.98 | 0.12 |
| 2.90 | 0.60 | −0.16 |
| 3.00 | 0.36 | −0.17 |
| 3.10 | 0.21 | −0.10 |
| 3.20 | 0.19 | −0.04 |
| 3.30 | −0.07 | −0.20 |
| 3.40 | −0.38 | −0.32 |
| 3.50 | −0.52 | −0.24 |
| 3.60 | −0.40 | 0.07 |
| 3.70 | −0.12 | 0.43 |
| 3.80 | 0.16 | 0.63 |
| 3.90 | 0.34 | 0.68 |
| 4.00 | 0.35 | 0.55 |
| 4.10 | 0.20 | 0.21 |
| 4.20 | 0.01 | −0.13 |
| 4.30 | −0.11 | −0.29 |
| 4.40 | −0.15 | −0.24 |
| 4.50 | −0.09 | −0.10 |
| 4.60 | −0.01 | 0.03 |
| 4.70 | 0.00 | 0.05 |
| 4.80 | −0.10 | −0.05 |
| 4.90 | −0.28 | −0.20 |
| 5.00 | −0.44 | −0.31 |
| 5.10 | −0.52 | −0.37 |
| 5.20 | −0.52 | −0.39 |
| 5.30 | −0.43 | −0.32 |
| 5.40 | −0.30 | −0.14 |
| 5.50 | −0.22 | 0.02 |
| 5.60 | −0.22 | 0.07 |
| 5.70 | −0.24 | 0.05 |
| 5.80 | −0.18 | 0.02 |
| 5.90 | −0.05 | 0.06 |
| 6.00 | 0.08 | 0.14 |
| 6.10 | 0.22 | 0.20 |
| 6.20 | 0.34 | 0.22 |
| 6.30 | 0.42 | 0.26 |
| 6.40 | 0.45 | 0.33 |
| 6.50 | 0.40 | 0.35 |
| 6.60 | 0.27 | 0.26 |
| 6.70 | 0.13 | 0.11 |
| 6.80 | 0.02 | −0.03 |
| 6.90 | −0.03 | −0.10 |
| 7.00 | −0.04 | −0.11 |
| 7.10 | −0.05 | −0.09 |
| 7.20 | −0.08 | −0.10 |
| 7.30 | −0.12 | −0.12 |
| 7.40 | −0.15 | −0.15 |
| 7.50 | −0.17 | −0.16 |
| 7.60 | −0.16 | −0.14 |
| 7.70 | −0.11 | −0.12 |
| 7.80 | −0.01 | −0.04 |
| 7.90 | 0.12 | 0.12 |
| 8.00 | 0.23 | 0.28 |

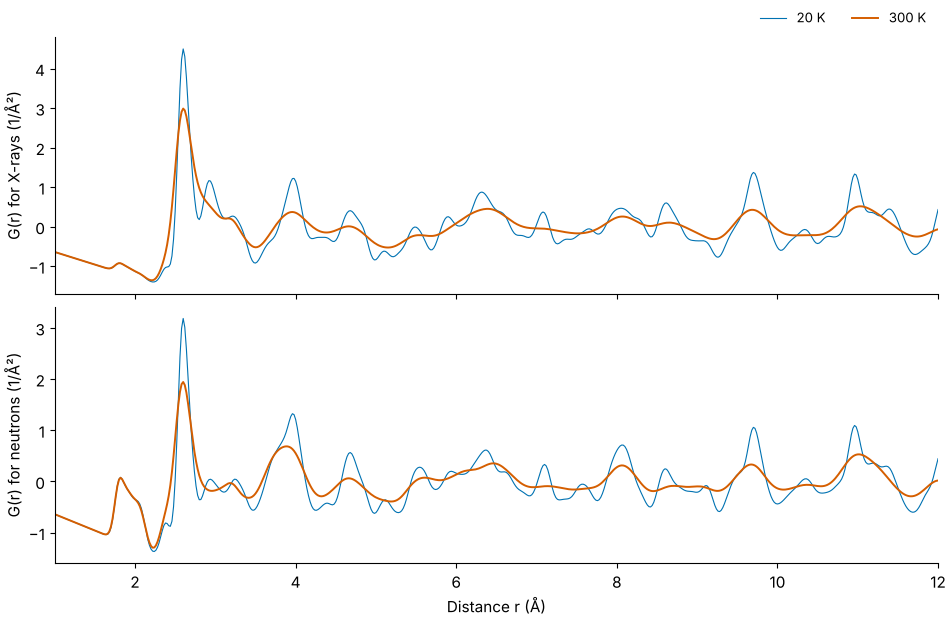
The reduced pair distribution function of S49 at 20 and 300 K, weighted for X-rays and for neutrons. The peaks' widths come from harmonic vibration alone, with no instrument's blur.

#### Kinetic energies and isotopes

An atom's kinetic energy K is half of its share of every mode's energy, and its mean force constant is its mass times its mean square angular frequency. K exceeds the classical 3kT/2 by an amount that, when hot, goes as the force constant over the mass, so among one element's sites the stiffest draws the heavy isotopes most. Modes too soft to count elsewhere are given their classical energy here. For a nominal isotope one unit heavier than the element's mean mass m, whether or not it has one, ln β = (K/kT − 3/2)/(m + 1), to first order in the mass. For the first site below at 300 K that is (65.118/25.852 − 1.5)/(10.81 + 1) = 86.27×10⁻³. Between two phases at equilibrium the difference of their 1000 ln β is the vibrational part of the fractionation, per thousand. In the heaviest elements the nucleus's size matters more.

| Element | Atoms | Nearest neighbour (Å) | K at 20 K (meV) | K at 300 K | K at 600 K | Force constant (N/m) | 1000 ln β at 300 K | At 600 K |
| --- | --- | --- | --- | --- | --- | --- | --- | --- |
| B | 1 | 1.905 | 57.667 | 65.118 | 92.301 | 264 | 86.27 | 24.15 |
| B | 1 | 1.775 | 60.662 | 69.222 | 95.393 | 327 | 99.71 | 29.21 |
| B | 1 | 1.791 | 60.566 | 69.095 | 95.301 | 325 | 99.30 | 29.06 |
| B | 1 | 1.771 | 55.002 | 64.330 | 92.164 | 265 | 83.69 | 23.92 |
| B | 1 | 1.908 | 55.867 | 63.621 | 91.368 | 247 | 81.37 | 22.62 |
| B | 1 | 1.906 | 57.650 | 65.011 | 92.214 | 262 | 85.92 | 24.00 |
| B | 1 | 1.800 | 61.513 | 69.883 | 95.823 | 335 | 101.88 | 29.92 |
| B | 1 | 1.788 | 60.754 | 69.273 | 95.427 | 328 | 99.88 | 29.27 |
| B | 1 | 1.781 | 56.740 | 65.563 | 92.894 | 278 | 87.73 | 25.12 |
| B | 1 | 1.894 | 56.655 | 64.364 | 91.851 | 256 | 83.80 | 23.41 |
| Al | 1 | 2.295 | 29.107 | 46.581 | 81.609 | 176 | 10.79 | 2.80 |
| Al | 1 | 2.332 | 28.414 | 46.397 | 81.522 | 172 | 10.53 | 2.74 |
| S | 1 | 1.805 | 27.766 | 47.146 | 82.083 | 238 | 9.79 | 2.65 |
| S | 1 | 1.835 | 26.376 | 46.511 | 81.739 | 220 | 9.05 | 2.45 |
| S | 1 | 1.775 | 24.252 | 45.722 | 81.333 | 199 | 8.12 | 2.21 |
| S | 1 | 1.771 | 22.555 | 44.691 | 80.785 | 170 | 6.92 | 1.89 |
| S | 1 | 1.821 | 28.002 | 47.094 | 82.046 | 235 | 9.73 | 2.63 |
| S | 1 | 1.791 | 27.507 | 47.010 | 82.029 | 235 | 9.63 | 2.62 |
| S | 1 | 1.818 | 28.659 | 47.312 | 82.158 | 241 | 9.99 | 2.69 |
| S | 1 | 1.933 | 29.056 | 46.759 | 81.747 | 217 | 9.34 | 2.45 |
| S | 1 | 1.800 | 27.436 | 47.117 | 82.092 | 239 | 9.76 | 2.65 |
| S | 1 | 1.844 | 26.524 | 46.620 | 81.796 | 222 | 9.18 | 2.48 |
| S | 1 | 1.801 | 24.530 | 45.778 | 81.331 | 198 | 8.19 | 2.21 |
| S | 1 | 1.781 | 25.042 | 45.459 | 81.161 | 189 | 7.82 | 2.11 |
| S | 1 | 1.801 | 27.297 | 46.958 | 81.995 | 233 | 9.57 | 2.60 |
| S | 1 | 1.788 | 28.824 | 47.614 | 82.363 | 253 | 10.34 | 2.81 |
| S | 1 | 1.800 | 27.569 | 47.277 | 82.176 | 243 | 9.94 | 2.70 |
| S | 1 | 1.907 | 29.000 | 46.848 | 81.822 | 221 | 9.44 | 2.50 |
| Se | 1 | 2.332 | 13.315 | 40.701 | 78.535 | 123 | 0.93 | 0.24 |
| Se | 1 | 2.085 | 14.629 | 41.123 | 78.756 | 151 | 1.13 | 0.29 |
| Se | 1 | 2.551 | 13.210 | 40.530 | 78.441 | 111 | 0.85 | 0.21 |
| Se | 1 | 2.020 | 14.277 | 41.060 | 78.729 | 148 | 1.10 | 0.28 |
| Se | 1 | 2.498 | 14.203 | 40.769 | 78.562 | 126 | 0.96 | 0.24 |
| Se | 1 | 2.083 | 15.765 | 41.329 | 78.859 | 164 | 1.23 | 0.32 |
| Se | 1 | 2.391 | 14.562 | 40.939 | 78.653 | 138 | 1.05 | 0.27 |
| Se | 1 | 2.052 | 15.091 | 41.173 | 78.783 | 155 | 1.16 | 0.30 |
| Se | 1 | 2.394 | 13.759 | 40.740 | 78.551 | 125 | 0.95 | 0.24 |
| Se | 1 | 1.986 | 14.547 | 41.220 | 78.818 | 160 | 1.18 | 0.31 |
| Se | 1 | 2.368 | 13.501 | 40.691 | 78.528 | 122 | 0.93 | 0.23 |
| Se | 1 | 2.093 | 14.991 | 41.224 | 78.810 | 158 | 1.18 | 0.30 |
| Ag | 1 | 2.405 | 8.390 | 39.704 | 78.026 | 81 | 0.33 | 0.08 |
| Ag | 1 | 2.556 | 7.788 | 39.461 | 77.900 | 59 | 0.24 | 0.06 |
| Ag | 1 | 2.565 | 7.342 | 39.375 | 77.857 | 52 | 0.21 | 0.05 |
| Ag | 1 | 2.578 | 7.630 | 39.465 | 77.902 | 59 | 0.24 | 0.06 |
| Ag | 1 | 2.617 | 7.821 | 39.444 | 77.891 | 57 | 0.24 | 0.06 |
| Ag | 1 | 2.594 | 6.959 | 39.326 | 77.832 | 47 | 0.19 | 0.05 |
| Ag | 1 | 2.541 | 8.531 | 39.612 | 77.977 | 72 | 0.30 | 0.07 |
| Ag | 1 | 2.621 | 7.615 | 39.388 | 77.863 | 53 | 0.22 | 0.05 |
| Ag | 1 | 2.551 | 7.291 | 39.427 | 77.883 | 56 | 0.23 | 0.06 |
| Ag | 1 | 2.593 | 6.853 | 39.338 | 77.838 | 48 | 0.20 | 0.05 |
| Ag | 1 | 2.507 | 7.418 | 39.374 | 77.856 | 51 | 0.21 | 0.05 |
| Ag | 1 | 2.495 | 7.085 | 39.382 | 77.861 | 52 | 0.21 | 0.05 |
| Ag | 1 | 2.594 | 7.003 | 39.337 | 77.837 | 48 | 0.20 | 0.05 |
| Ag | 1 | 2.602 | 6.968 | 39.276 | 77.807 | 43 | 0.18 | 0.04 |
| Ag | 1 | 2.546 | 7.113 | 39.375 | 77.857 | 52 | 0.21 | 0.05 |
| Ag | 1 | 2.548 | 7.637 | 39.500 | 77.920 | 63 | 0.26 | 0.06 |
| Ag | 1 | 2.560 | 7.764 | 39.452 | 77.896 | 58 | 0.24 | 0.06 |
| Ag | 1 | 2.571 | 6.922 | 39.289 | 77.813 | 44 | 0.18 | 0.05 |
| Ag | 1 | 2.633 | 6.755 | 39.272 | 77.804 | 43 | 0.18 | 0.04 |
| Ag | 1 | 2.669 | 6.158 | 39.152 | 77.744 | 32 | 0.13 | 0.03 |

### Limits

As a test, six supercells were drawn from the harmonic phonons' own distribution of displacements, with zero-point motion. This is the rms force that the harmonic constants miss in them, as a share of the whole, at the first of 100, 300 and 600 K where it passes 40%. The test's supercell is smaller than the phonons', and has harmonic constants of its own. A large share need not shift an element's mean frequency much.

| T (K) | All atoms of S49 | B | Al | S | Se | Ag |
| --- | --- | --- | --- | --- | --- | --- |
| 300 | 32% | 23% | 23% | 28% | 33% | 57% |
| 600 | 50% | 29% | 32% | 39% | 45% | 77% |

The motion is harmonic, so the peaks are symmetric. These values have no error bar of their own. For these phonons DFT's structure of S49 was relaxed afresh in the learned potential, which changed it by −1.1% in volume and up to 0.30 Å in an atom's place. The phonons are those of the result, which can differ from the search's structure too. In S49 50% of the rms force at 600 K isn't harmonic, so its values at that temperature and above are rough. For Ag in S49 57% of the rms force isn't harmonic at 300 K, so that element's motion is rough from there. No separate long-range electric term is added to the phonons, so the splitting of longitudinal from transverse optical modes is missing at Γ and rough near it. The Ag–S shell has no clear end, as the next distance after 2.930 Å is 3.123 Å. The Ag–Se shell has no clear end, as the next distance after 3.116 Å is 3.226 Å. The Ag–Ag shell has no clear end, as the next distance after 3.351 Å is 3.535 Å. Neutrons are strongly absorbed by natural B, and that absorption is left out.

## Optical properties of AlAg10B5Se6S8 in polymorph S49

It is one ordered structure, in space group P1.

#### Set-up

The cell has 60 atoms, and these vectors in Å, which fix the axes x, y and z and all fractional coordinates: a₁ = (9.7213, -0.0119, -0.0255); a₂ = (2.2589, 10.7864, 0.0034); a₃ = (1.6681, 3.7882, 11.3502). The ground state is that of r²SCAN+rVV10 in VASP, at 600 eV on a 2×2×2 mesh, with 584 valence electrons.

```
       N       E                     dE             d eps       ncg     rms          rms(c)
DAV:   1    -0.775327585105E+03   -0.77533E+03   -0.15814E+01  7824   0.147E+01    0.535E+00
DAV:   2    -0.775010690078E+03    0.31690E+00   -0.13787E+00  8320   0.827E+00    0.354E+00
DAV:   3    -0.775022261204E+03   -0.11571E-01   -0.46597E-01  8568   0.206E+00    0.172E+00
DAV:   4    -0.775024580153E+03   -0.23189E-02   -0.12899E-01  8176   0.240E+00    0.766E-01
DAV:   5    -0.775022106237E+03    0.24739E-02   -0.31284E-02  8088   0.129E+00    0.166E-01
DAV:   6    -0.775021955187E+03    0.15105E-03   -0.30749E-03  9160   0.315E-01    0.118E-01
DAV:   7    -0.775021984560E+03   -0.29372E-04   -0.57149E-04  7760   0.697E-02    0.510E-02
DAV:   8    -0.775021969984E+03    0.14576E-04   -0.70142E-05  5104   0.381E-02
   1 F= -.77502197E+03 E0= -.77502197E+03  d E =-.602735E-21
```

Its density was then held while many empty bands were found on other meshes. ε₂ is the sum of the squared dipoles of all the vertical transitions at each energy, broadened by Gaussians of 0.1 eV, since tetrahedra need too much memory in so large a cell. This treats electrons and holes as independent, so it has no excitons, no local fields and no transitions that need a phonon. These are the optical run's main settings.

```
ENCUT = 600
NBANDS = 622
ISMEAR = 0
SIGMA = 0.1
METAGGA = R2SCAN
LUSE_VDW = True
BPARAM = 11.95
CPARAM = 0.0093
ICHARG = 11
LOPTICS = True
OMEGAMAX = 120
NEDOS = 12001
CSHIFT = 1e-06
```

#### Convergence

Both meshes are moved off Γ by half a step, along each axis that has more than one point. A point that lies right on a light band's edge gives that edge too much weight, and here the edge is at Γ.

On the 2×1×1 mesh VASP's real part begins with the static tensor:

```
  frequency dependent      REAL DIELECTRIC FUNCTION (independent particle, no local field effects) density-density
     E(ev)        X           Y           Z
    0.000000    7.450811    8.435190    7.862718
```

On the 3×2×2 mesh VASP's real part begins with the static tensor:

```
  frequency dependent      REAL DIELECTRIC FUNCTION (independent particle, no local field effects) density-density
     E(ev)        X           Y           Z
    0.000000    7.521228    8.047919    7.398042
```

| Mesh | Distinct points | Bands | Complete to (eV) | Least direct gap (eV) | ε₁(0) along x | Along y | Along z | Mean |
| --- | --- | --- | --- | --- | --- | --- | --- | --- |
| 2×1×1 | 1 | 624 | 21.99 | 1.612 | 7.449 | 8.432 | 7.861 | 7.914 |
| 3×2×2 | 6 | 624 | 21.79 | 1.625 | 7.519 | 8.046 | 7.396 | 7.654 |

A run is complete up to its top band's lowest level, measured from the valence top. VASP rounds the number of bands up to suit its processors, so two meshes can have unlike numbers. The finer mesh is the one used from here on. As a check, the static limit was also summed directly from the dipoles at the mesh's points, as ε = 1 + (8π e²/V) Σ w r²/ΔE, where r² is the squared dipole as a mean over x, y and z, with e² = 14.400 eV Å, V = 1190.58 Å³ and w each point's weight with its spins. That gives 7.654, against 7.656 from VASP. Up to 19 eV, where both runs are complete, this sum is 7.825 on the coarser mesh and 7.565 on the finer. The table shows how this sum and the oscillator strengths build up with the transitions' energy.

| Up to (eV) | ε₁(0) so far | Electrons' worth of strength |
| --- | --- | --- |
| 2 | 1.180 | 0.53 |
| 3 | 2.194 | 6.26 |
| 4 | 3.345 | 18.42 |
| 5 | 4.282 | 34.76 |
| 6 | 5.080 | 55.56 |
| 7 | 5.750 | 79.87 |
| 8 | 6.266 | 104.80 |
| 9 | 6.642 | 128.15 |
| 10 | 6.916 | 149.35 |
| 12 | 7.229 | 181.42 |
| 14 | 7.387 | 204.19 |
| 16 | 7.480 | 222.13 |
| 18 | 7.542 | 237.45 |
| 20 | 7.585 | 250.95 |
| 22 | 7.617 | 262.97 |
| 24 | 7.638 | 272.60 |
| 26 | 7.648 | 277.74 |
| 28 | 7.649 | 278.62 |
| 30 | 7.650 | 278.91 |
| all | 7.654 | 291.88 |

A complete set of bands would give about the cell's 584 electrons, so 292 are missing, all in transitions above 21.79 eV. One electron's strength at the energy ΔE adds (4π e² ħ²/mV)/ΔE² = 1.16 eV²/ΔE² to the static permittivity. So the permittivity here is too low, by at most 292 × 1.16/21.79² = 0.71, and by less as far as those transitions lie higher.

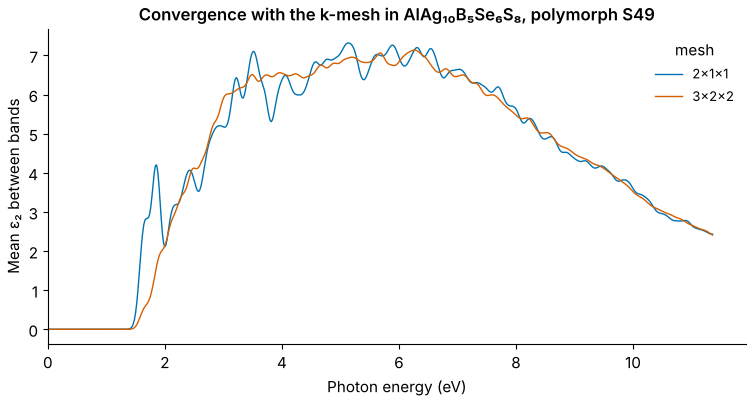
The mean ε₂ of transitions between bands on each k-mesh, as calculated, with no shift and no further smoothing.

#### The gap

The band edges were sought on the finer mesh and in a further run at the held density, at Γ and at the band edges' own points. These are VASP's levels in eV round the gap, where the edges and the least direct gap lie.

```
 k-point     2 :       0.0000    0.3333    0.5000
  band No.  band energies     occupation
    291       3.8464      2.00000
    292       4.0182      2.00000
    293       5.7248      0.00000
    294       5.8327      0.00000
 k-point     3 :       0.0000    0.0000    0.0000
  band No.  band energies     occupation
    291       3.8479      2.00000
    292       3.8932      2.00000
    293       5.2714      0.00000
    294       5.8628      0.00000
```

So r²SCAN+rVV10 has the valence top at (0, 0.333, 0.5) and the conduction bottom at Γ, and its gap is 5.2714 − 4.0182 = 1.253 eV. The least direct gap is 1.378 eV, at Γ.

A semilocal functional tends to make gaps too narrow, so the levels were calculated again in the hybrid HSE06. A gap needs fewer k-points than a spectrum does. It was run at 500 eV on a 2×2×1 mesh, with the band edges' own points added at no weight where the mesh lacks them. r²SCAN was run first with the same settings and no rVV10, to give the starting orbitals and a gap to compare with.

```
 k-point     5 :       0.0000    0.3333    0.5000
  band No.  band energies     occupation
    291       3.8647      2.00000
    292       4.0369      2.00000
    293       5.7612      0.00000
    294       5.8624      0.00000
 k-point     1 :       0.0000    0.0000    0.0000
  band No.  band energies     occupation
    291       3.8674      2.00000
    292       3.9112      2.00000
    293       5.3149      0.00000
    294       5.8918      0.00000
```

Its gap is 5.3149 − 4.0369 = 1.278 eV, and its least direct gap among these few points 1.404 eV. The hybrid then took these settings and cycles.

```
ENCUT = 500
NBANDS = 320
GGA = PE
LHFCALC = True
HFSCREEN = 0.20787
PRECFOCK = Fast
```

```
       N       E                     dE             d eps       ncg     rms          rms(c)
DAV:   1    -0.216210104205E+03   -0.21621E+03   -0.62150E+00  4944   0.120E+01    0.785E+00
DAV:   2    -0.216368669257E+03   -0.15857E+00   -0.13226E+00  4896   0.429E+00    0.758E+00
DAV:   3    -0.216348297590E+03    0.20372E-01   -0.59325E-02  5088   0.139E+00    0.623E+00
DAV:   4    -0.216340037126E+03    0.82605E-02   -0.33781E-02  4400   0.851E-01    0.475E+00
DAV:   5    -0.216338626400E+03    0.14107E-02   -0.32934E-03  2272   0.341E-01    0.355E+00
DAV:   6    -0.216338599127E+03    0.27273E-04   -0.96323E-03  3216   0.189E-01    0.262E+00
DAV:   7    -0.216338603940E+03   -0.48133E-05   -0.69517E-04  1840   0.116E-01
   1 F= -.21633860E+03 E0= -.21633860E+03  d E =-.756770E-29
```

These are its levels at every point that was run.

```
 k-point     1 :       0.0000    0.0000    0.0000
  band No.  band energies     occupation
    291       3.4574      2.00000
    292       3.5137      2.00000
    293       5.4561      0.00000
    294       6.0764      0.00000
 k-point     2 :       0.5000    0.0000    0.0000
  band No.  band energies     occupation
    291       3.4325      2.00000
    292       3.5751      2.00000
    293       5.9717      0.00000
    294       6.1120      0.00000
 k-point     3 :       0.0000    0.5000    0.0000
  band No.  band energies     occupation
    291       3.4850      2.00000
    292       3.5783      2.00000
    293       5.9466      0.00000
    294       5.9867      0.00000
 k-point     4 :       0.5000    0.5000    0.0000
  band No.  band energies     occupation
    291       3.4302      2.00000
    292       3.6440      2.00000
    293       5.9461      0.00000
    294       6.0654      0.00000
 k-point     5 :       0.0000    0.3333    0.5000
  band No.  band energies     occupation
    291       3.4537      2.00000
    292       3.6577      2.00000
    293       5.9272      0.00000
    294       6.0439      0.00000
```

The valence top lies at (0, 0.333, 0.5) and the conduction bottom at Γ, so the gap is 5.4561 − 3.6577 = 1.798 eV. Among these points the least direct gap is 1.942 eV, at Γ. At the same settings the hybrid thus changes the gap by +0.520 eV. Those settings, with no rVV10, a lower cutoff and fewer points, take the gap from r²SCAN+rVV10's 1.253 to 1.278 eV, which no error bar here covers. Against the gap of the spectrum's own bands, HSE06's lies 1.7984 − 1.2532 = 0.5452 eV higher. Moving all their empty levels up by that puts their least direct gap at 1.378 + 0.545 = 1.92 eV.

For an error bar both were run again on a 1×1×1 mesh. First r²SCAN, then HSE06:

```
 k-point     2 :       0.0000    0.3333    0.5000
  band No.  band energies     occupation
    291       3.8636      2.00000
    292       4.0325      1.98423
    293       5.7607      0.00000
    294       5.8601      0.00000
 k-point     1 :       0.0000    0.0000    0.0000
  band No.  band energies     occupation
    291       3.8649      2.00000
    292       3.9131      2.00000
    293       5.3113      0.00000
    294       5.8902      0.00000
```

```
 k-point     2 :       0.0000    0.3333    0.5000
  band No.  band energies     occupation
    291       3.4455      2.00000
    292       3.6499      2.00000
    293       5.9318      0.00000
    294       6.0420      0.00000
 k-point     1 :       0.0000    0.0000    0.0000
  band No.  band energies     occupation
    291       3.4417      2.00000
    292       3.5004      2.00000
    293       5.4774      0.00000
    294       6.0834      0.00000
```

Here the gaps are 5.3113 − 4.0325 = 1.279 eV and 5.4774 − 3.6499 = 1.828 eV, so the hybrid's change is +0.549 eV. HSE06's gaps on the two meshes differ by |1.7984 − 1.8275| = 0.0291 eV.

Heavy atoms' orbitals make up part of the band edges, so r²SCAN was also run with spinors and spin–orbit coupling, self-consistently on a 2×1×1 mesh with the band edges' own points added. These are the edges without the coupling, and then with it, where each level holds one electron.

```
 k-point     3 :       0.0000    0.3333    0.5000
  band No.  band energies     occupation
    291       3.8624      2.00000
    292       4.0333      2.00000
    293       5.7615      0.00000
    294       5.8613      0.00000
 k-point     1 :       0.0000    0.0000    0.0000
  band No.  band energies     occupation
    291       3.8642      2.00000
    292       3.9121      2.00000
    293       5.3132      0.00000
    294       5.8913      0.00000
```

```
 k-point     3 :       0.0000    0.3333    0.5000
  band No.  band energies     occupation
    581       3.8673      1.00000
    582       3.8699      1.00000
    583       4.0348      1.00000
    584       4.0434      1.00000
    585       5.7556      0.00000
    586       5.7663      0.00000
    587       5.8583      0.00000
    588       5.8646      0.00000
 k-point     1 :       0.0000    0.0000    0.0000
  band No.  band energies     occupation
    581       3.8703      1.00000
    582       3.8703      1.00000
    583       3.9207      1.00000
    584       3.9207      1.00000
    585       5.3136      0.00000
    586       5.3136      0.00000
    587       5.8911      0.00000
    588       5.8911      0.00000
```

The gap goes from 5.3132 − 4.0333 = 1.280 eV to 5.3136 − 4.0434 = 1.270 eV, a change of -0.010 eV. Added to HSE06's gap, that gives 1.79 eV. The spectrum below leaves the coupling out.

#### Which transitions are allowed

A transition's oscillator strength along an axis is f = ΔE |r|² / (ħ²/2m), with r the dipole between its two states, read from VASP's file WAVEDER. It is added up over degenerate levels, for one spin. ħ²/2m is 3.810 eV Å². Here and below, physical constants are CODATA's. V1 is the highest filled band and C1 the lowest empty one. Here a transition counts as allowed if f reaches 0.05 along some axis, as forbidden if it stays under 0.001, and as weak in between. These are the lowest at the points of the further run, among those from at most the 11 highest filled bands to at most the 7 lowest empty ones, with r²SCAN+rVV10's own energies.

At (0.167, 0.25, 0.25):

| ΔE (eV) | From | To | r² along x, y, z (Å²) | f along x | f along y | f along z | Kind |
| --- | --- | --- | --- | --- | --- | --- | --- |
| 1.625 | V1 (Se p 47% and Ag d 39%) | C1 (Ag s 21%, Ag d 19%, Se s 17%, Se p 16% and B p 10%) | 0.5811, 0.0405, 0.2204 | 0.2479 | 0.0173 | 0.0940 | allowed |
| 1.732 | V2 (Se p 45% and Ag d 41%) | C1 (Ag s 21%, Ag d 19%, Se s 17%, Se p 16% and B p 10%) | 0.0310, 0.0630, 0.0709 | 0.0141 | 0.0286 | 0.0322 | weak |
| 1.823 | V3 (Ag d 44% and Se p 39%) | C1 (Ag s 21%, Ag d 19%, Se s 17%, Se p 16% and B p 10%) | 0.3729, 0.0907, 0.0451 | 0.1784 | 0.0434 | 0.0216 | allowed |
| 1.858 | V1 (Se p 47% and Ag d 39%) | C2 (B p 42%, S p 15% and Ag d 15%) | 0.0108, 0.1271, 0.0117 | 0.0053 | 0.0620 | 0.0057 | allowed |
| 1.908 | V4 (Se p 44% and Ag d 42%) | C1 (Ag s 21%, Ag d 19%, Se s 17%, Se p 16% and B p 10%) | 0.0363, 0.6169, 0.1738 | 0.0182 | 0.3089 | 0.0870 | allowed |
| 1.955 | V5 (Ag d 44%, Se p 35% and S p 13%) | C1 (Ag s 21%, Ag d 19%, Se s 17%, Se p 16% and B p 10%) | 0.1601, 0.0923, 0.3466 | 0.0822 | 0.0473 | 0.1778 | allowed |
| 1.965 | V2 (Se p 45% and Ag d 41%) | C2 (B p 42%, S p 15% and Ag d 15%) | 0.0998, 0.1798, 0.0143 | 0.0515 | 0.0927 | 0.0074 | allowed |
| 2.056 | V3 (Ag d 44% and Se p 39%) | C2 (B p 42%, S p 15% and Ag d 15%) | 0.0369, 0.0790, 0.0080 | 0.0199 | 0.0426 | 0.0043 | weak |
| 2.056 | V6 (Se p 44% and Ag d 44%) | C1 (Ag s 21%, Ag d 19%, Se s 17%, Se p 16% and B p 10%) | 0.4105, 0.3518, 0.1754 | 0.2216 | 0.1899 | 0.0947 | allowed |
| 2.106 | V1 (Se p 47% and Ag d 39%) | C3 (B p 28%, Se p 17%, Ag d 15% and Ag s 14%) | 0.0501, 0.1120, 0.0961 | 0.0277 | 0.0619 | 0.0531 | allowed |
| 2.141 | V4 (Se p 44% and Ag d 42%) | C2 (B p 42%, S p 15% and Ag d 15%) | 0.0176, 0.0354, 0.0146 | 0.0099 | 0.0199 | 0.0082 | weak |
| 2.160 | V7 (Ag d 42%, Se p 38% and S p 12%) | C1 (Ag s 21%, Ag d 19%, Se s 17%, Se p 16% and B p 10%) | 0.1046, 0.1927, 0.0098 | 0.0593 | 0.1092 | 0.0055 | allowed |

At (0, 0.333, 0.5):

| ΔE (eV) | From | To | r² along x, y, z (Å²) | f along x | f along y | f along z | Kind |
| --- | --- | --- | --- | --- | --- | --- | --- |
| 1.707 | V1 (Se p 49% and Ag d 38%) | C1 (B p 21%, Ag s 19%, Se p 16%, Ag d 16% and Se s 11%) | 0.1847, 0.0253, 0.0837 | 0.0827 | 0.0113 | 0.0375 | allowed |
| 1.814 | V1 (Se p 49% and Ag d 38%) | C2 (B p 36%, Ag d 18%, S p 13%, Se p 12% and Ag s 10%) | 0.0597, 0.0202, 0.0082 | 0.0284 | 0.0096 | 0.0039 | weak |
| 1.878 | V2 (Ag d 44% and Se p 42%) | C1 (B p 21%, Ag s 19%, Se p 16%, Ag d 16% and Se s 11%) | 0.3577, 0.1155, 0.0294 | 0.1764 | 0.0569 | 0.0145 | allowed |
| 1.940 | V1 (Se p 49% and Ag d 38%) | C3 (B p 28%, Se p 17%, Ag d 15% and Ag s 14%) | 0.1182, 0.1051, 0.0144 | 0.0602 | 0.0535 | 0.0073 | allowed |
| 1.986 | V2 (Ag d 44% and Se p 42%) | C2 (B p 36%, Ag d 18%, S p 13%, Se p 12% and Ag s 10%) | 0.0367, 0.1057, 0.0098 | 0.0191 | 0.0551 | 0.0051 | allowed |
| 1.989 | V3 (Ag d 43% and Se p 42%) | C1 (B p 21%, Ag s 19%, Se p 16%, Ag d 16% and Se s 11%) | 0.0509, 0.0469, 0.0419 | 0.0266 | 0.0245 | 0.0219 | weak |
| 2.019 | V4 (Se p 46% and Ag d 42%) | C1 (B p 21%, Ag s 19%, Se p 16%, Ag d 16% and Se s 11%) | 0.1353, 0.2481, 0.2932 | 0.0717 | 0.1315 | 0.1554 | allowed |
| 2.097 | V3 (Ag d 43% and Se p 42%) | C2 (B p 36%, Ag d 18%, S p 13%, Se p 12% and Ag s 10%) | 0.0781, 0.1084, 0.0035 | 0.0430 | 0.0596 | 0.0019 | allowed |
| 2.112 | V2 (Ag d 44% and Se p 42%) | C3 (B p 28%, Se p 17%, Ag d 15% and Ag s 14%) | 0.0509, 0.1023, 0.0261 | 0.0282 | 0.0567 | 0.0145 | allowed |
| 2.119 | V1 (Se p 49% and Ag d 38%) | C4 (B p 35%, Se p 18%, Ag d 14% and S p 12%) | 0.0094, 0.0194, 0.0100 | 0.0052 | 0.0108 | 0.0056 | weak |
| 2.127 | V4 (Se p 46% and Ag d 42%) | C2 (B p 36%, Ag d 18%, S p 13%, Se p 12% and Ag s 10%) | 0.0005, 0.1683, 0.0327 | 0.0003 | 0.0940 | 0.0183 | allowed |
| 2.139 | V5 (Ag d 43%, Se p 37% and S p 13%) | C1 (B p 21%, Ag s 19%, Se p 16%, Ag d 16% and Se s 11%) | 0.0212, 0.1023, 0.0971 | 0.0119 | 0.0574 | 0.0545 | allowed |

At Γ:

| ΔE (eV) | From | To | r² along x, y, z (Å²) | f along x | f along y | f along z | Kind |
| --- | --- | --- | --- | --- | --- | --- | --- |
| 1.378 | V1 (Se p 46% and Ag d 40%) | C1 (Ag s 24%, Se s 23%, Ag d 20% and Se p 12%) | 0.5981, 0.1150, 0.2447 | 0.2163 | 0.0416 | 0.0885 | allowed |
| 1.423 | V2 (Se p 48% and Ag d 40%) | C1 (Ag s 24%, Se s 23%, Ag d 20% and Se p 12%) | 0.3995, 0.5088, 0.0776 | 0.1493 | 0.1901 | 0.0290 | allowed |
| 1.528 | V3 (Ag d 44%, Se p 38% and S p 10%) | C1 (Ag s 24%, Se s 23%, Ag d 20% and Se p 12%) | 0.1057, 1.8507, 0.0027 | 0.0424 | 0.7421 | 0.0011 | allowed |
| 1.656 | V4 (Ag d 44% and Se p 38%) | C1 (Ag s 24%, Se s 23%, Ag d 20% and Se p 12%) | 0.4963, 0.1155, 1.5757 | 0.2157 | 0.0502 | 0.6848 | allowed |
| 1.693 | V5 (Se p 46% and Ag d 42%) | C1 (Ag s 24%, Se s 23%, Ag d 20% and Se p 12%) | 0.4340, 0.2931, 0.0449 | 0.1929 | 0.1302 | 0.0199 | allowed |
| 1.733 | V6 (Ag d 44% and Se p 42%) | C1 (Ag s 24%, Se s 23%, Ag d 20% and Se p 12%) | 0.9616, 0.1833, 0.1862 | 0.4374 | 0.0834 | 0.0847 | allowed |
| 1.880 | V7 (Ag d 44% and Se p 41%) | C1 (Ag s 24%, Se s 23%, Ag d 20% and Se p 12%) | 0.0729, 0.9802, 0.0077 | 0.0360 | 0.4836 | 0.0038 | allowed |
| 1.920 | V8 (Ag d 41%, Se p 37% and S p 15%) | C1 (Ag s 24%, Se s 23%, Ag d 20% and Se p 12%) | 0.0389, 0.1703, 0.1799 | 0.0196 | 0.0858 | 0.0906 | allowed |
| 1.948 | V9 (Ag d 44%, Se p 33% and S p 16%) | C1 (Ag s 24%, Se s 23%, Ag d 20% and Se p 12%) | 0.0474, 1.0718, 0.8036 | 0.0242 | 0.5481 | 0.4109 | allowed |
| 1.970 | V1 (Se p 46% and Ag d 40%) | C2 (B p 42%, S p 17% and Ag d 15%) | 0.0001, 0.0561, 0.0158 | 0.0001 | 0.0290 | 0.0081 | weak |
| 1.987 | V10 (Se p 39%, Ag d 38% and S p 16%) | C1 (Ag s 24%, Se s 23%, Ag d 20% and Se p 12%) | 0.3624, 0.0388, 0.2171 | 0.1890 | 0.0202 | 0.1132 | allowed |
| 2.015 | V2 (Se p 48% and Ag d 40%) | C2 (B p 42%, S p 17% and Ag d 15%) | 0.0188, 0.1114, 0.0019 | 0.0099 | 0.0589 | 0.0010 | allowed |

The lowest transition, at Γ, goes from Se p 46% and Ag d 40% to Ag s 24%, Se s 23%, Ag d 20% and Se p 12%. It is allowed, with f = 0.216 along x.

#### The spectrum

These are rows of VASP's imaginary part, every 0.1 eV and then every 0.5, on the 3×2×2 mesh, from just under the gap, before any shift.

```
  frequency dependent IMAGINARY DIELECTRIC FUNCTION (independent particle, no local field effects) density-density
     E(ev)      X         Y         Z
    1.100000    0.000000    0.000000    0.000000
    1.200000    0.000000    0.000000    0.000000
    1.300000    0.000015    0.000001    0.000005
    1.400000    0.003875    0.000309    0.001302
    1.500000    0.144563    0.013000    0.045888
    1.600000    0.824862    0.114648    0.261074
    1.700000    1.060079    0.526167    0.395578
    1.800000    1.213826    1.624978    0.625701
    1.900000    1.410495    2.776843    1.402275
    2.000000    1.667386    2.841278    1.969047
    2.100000    2.576796    2.855722    2.660072
    2.200000    2.758078    3.027425    3.355787
    2.300000    2.869567    3.772876    3.638714
    2.400000    3.401361    4.272376    3.718977
    2.500000    3.785128    4.835635    3.740347
    2.600000    3.690850    5.353712    3.568417
    2.700000    4.085979    5.450351    4.055869
    2.800000    4.782660    5.298709    5.184740
    2.900000    4.888033    6.005595    5.457884
    3.000000    5.269041    6.698422    5.715814
    3.100000    5.371751    7.146261    5.610896
    3.200000    5.233666    7.406885    5.630580
    3.300000    5.492579    7.265254    5.767191
    3.400000    6.039593    7.033622    5.764737
    3.500000    6.358673    6.958616    6.125176
    3.600000    5.998540    6.979023    6.178177
    3.700000    6.362275    7.023359    6.140457
    3.800000    6.562036    6.679278    6.112970
    3.900000    6.559861    6.586592    6.378633
    4.000000    6.273445    7.133873    6.171004
    4.100000    6.016379    7.473002    5.942372
    4.200000    6.199738    7.216946    6.189926
    4.300000    6.209697    7.001987    6.314594
    4.400000    6.190852    6.756310    6.267202
    4.500000    6.368206    6.774891    6.345095
    4.600000    6.402372    7.041938    6.505611
    4.700000    6.532041    6.915033    6.798602
    4.800000    6.363664    7.195044    6.592955
    4.900000    6.249515    7.769216    6.449080
    5.000000    6.289071    7.884052    6.332020
    5.100000    6.581902    7.685595    6.372096
    5.200000    7.016134    7.197081    6.585829
    5.300000    6.965358    6.885195    6.862700
    5.400000    7.058738    6.537532    6.879603
    5.500000    7.129143    6.721121    6.637701
    5.600000    7.089708    7.102150    6.614676
    5.700000    7.210198    7.080198    6.824579
    5.800000    6.946501    6.759868    6.749356
    5.900000    6.848579    6.863175    6.573829
    6.000000    6.901082    6.974228    6.647362
    6.100000    7.306522    7.060271    6.655203
    6.200000    7.294334    7.214009    6.789871
    6.300000    7.343003    7.192308    6.901580
    6.400000    7.225268    7.004754    6.803534
    6.500000    7.185689    6.855303    6.509142
    6.600000    7.146944    6.483582    6.306786
    6.700000    7.085197    6.260333    6.415292
    6.800000    6.960517    6.411324    6.588110
    6.900000    6.671661    6.426828    6.422619
    7.000000    6.791902    6.411585    6.174627
    7.100000    6.921664    6.331487    6.223864
    7.200000    6.799825    6.045470    6.298330
    7.300000    6.717352    6.045092    6.099933
    7.400000    6.571862    6.124580    5.758868
    7.500000    6.327907    6.090653    5.576267
    7.600000    6.149630    6.094438    5.736138
    7.700000    5.998135    5.950214    5.734539
    7.800000    5.856340    5.848987    5.428694
    7.900000    5.766331    5.892201    5.166724
    8.000000    5.666371    5.800009    4.996533
    8.100000    5.541661    5.619100    5.030955
    8.200000    5.517644    5.438301    5.254815
    8.300000    5.355293    5.256652    5.041703
    8.400000    5.199590    5.150540    4.775802
    8.500000    5.095915    5.321655    4.651781
    8.600000    4.972506    5.364056    4.569797
    8.700000    4.777744    5.018456    4.467823
    8.800000    4.746327    4.725830    4.482022
    8.900000    4.695139    4.629521    4.503120
    9.000000    4.594626    4.464397    4.415913
    9.100000    4.482196    4.431374    4.301381
    9.200000    4.406847    4.395243    4.233283
    9.300000    4.399273    4.222319    4.133035
    9.400000    4.299812    4.175594    4.108944
    9.500000    4.200039    4.123566    4.019057
    9.600000    4.064272    3.936710    4.018193
    9.700000    3.965854    3.777579    3.909838
    9.800000    3.887384    3.724172    3.732815
    9.900000    3.778547    3.642568    3.617665
   10.000000    3.568992    3.571656    3.401415
   10.100000    3.426623    3.463931    3.314276
   10.200000    3.361392    3.307712    3.251186
   10.300000    3.252534    3.163777    3.091373
   10.400000    3.159690    3.088106    3.023350
   10.500000    3.059433    3.018163    2.967462
   10.600000    3.016913    2.920796    2.926499
   10.700000    2.958334    2.885873    2.823075
   10.800000    2.843318    2.867295    2.794533
   10.900000    2.749277    2.743453    2.727030
   11.000000    2.727856    2.650127    2.604279
   11.100000    2.639700    2.553083    2.595138
   11.200000    2.547668    2.422346    2.650279
   11.300000    2.423222    2.412066    2.575447
   11.500000    2.219224    2.292826    2.353904
   12.000000    1.953439    2.023150    1.988788
   12.500000    1.712127    1.816837    1.780410
   13.000000    1.495159    1.556474    1.621798
   13.500000    1.385258    1.413222    1.518735
   14.000000    1.250079    1.243038    1.393781
   14.500000    1.144533    1.128294    1.227930
   15.000000    1.051787    1.015458    1.173699
   15.500000    0.980419    0.931764    1.079583
   16.000000    0.944307    0.879956    1.015811
   16.500000    0.864039    0.801661    0.956417
   17.000000    0.815949    0.753215    0.876073
   17.500000    0.777546    0.732920    0.823102
   18.000000    0.738889    0.670215    0.754760
   18.500000    0.687278    0.645390    0.727247
   19.000000    0.638367    0.632827    0.680879
   19.500000    0.607425    0.582563    0.617568
   20.000000    0.579549    0.554425    0.599739
   20.500000    0.551791    0.543746    0.570962
   21.000000    0.524147    0.491921    0.529534
   21.500000    0.491288    0.486833    0.505082
```

Every transition under 30 eV was moved up by the 0.545 eV that brings the gap to HSE06's, with its dipole kept, and ε₁ was found again. That takes the mean static permittivity from 7.65 to 6.95, with principal values from 6.46 to 7.30.

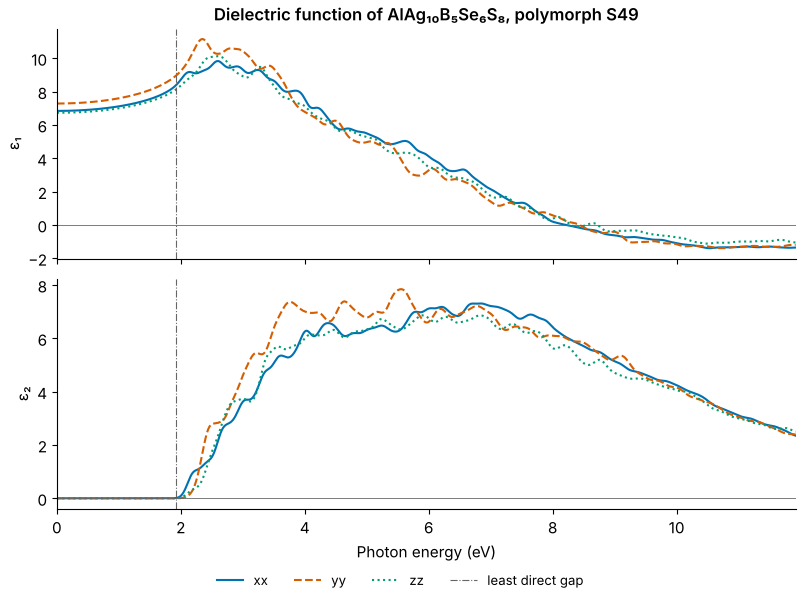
The real (top) and imaginary (bottom) diagonal parts of the dielectric tensor from independent transitions in r²SCAN+rVV10, moved up by 0.55 eV to HSE06's gap, smoothed by 0.05 eV.

The table gives the tensor that results, in the axes above, each value as a mean over 0.02 eV. The complex index is n + ik = √ε, the absorption coefficient is α = 4πk/λ, and the reflectance face on is |(√ε − 1)/(√ε + 1)|². In the table n, k and α are those of the mean of the tensor's diagonal, and R is the mean over its three principal polarisations.

| Energy (eV) | ε₁ xx | ε₁ yy | ε₁ zz | ε₁ xy | ε₁ xz | ε₁ yz | ε₂ xx | ε₂ yy | ε₂ zz | ε₂ xy | ε₂ xz | ε₂ yz | n | k | α (1/µm) | R (%) |
| --- | --- | --- | --- | --- | --- | --- | --- | --- | --- | --- | --- | --- | --- | --- | --- | --- |
| 0.0 | 6.84 | 7.28 | 6.73 | -0.01 | 0.32 | -0.07 | 0.00 | 0.00 | 0.00 | 0.00 | 0.00 | 0.00 | 2.636 | 0.000 | 0.00 | 20.2 |
| 0.5 | 6.90 | 7.35 | 6.79 | -0.01 | 0.32 | -0.07 | 0.00 | 0.00 | 0.00 | 0.00 | 0.00 | 0.00 | 2.649 | 0.000 | 0.00 | 20.4 |
| 1.0 | 7.11 | 7.59 | 6.99 | -0.01 | 0.33 | -0.08 | 0.00 | 0.00 | 0.00 | 0.00 | 0.00 | 0.00 | 2.689 | 0.000 | 0.00 | 20.9 |
| 1.1 | 7.17 | 7.67 | 7.05 | -0.01 | 0.34 | -0.08 | 0.00 | 0.00 | 0.00 | 0.00 | 0.00 | 0.00 | 2.702 | 0.000 | 0.00 | 21.1 |
| 1.2 | 7.25 | 7.75 | 7.13 | -0.01 | 0.34 | -0.08 | 0.00 | 0.00 | 0.00 | 0.00 | 0.00 | 0.00 | 2.716 | 0.000 | 0.00 | 21.3 |
| 1.3 | 7.33 | 7.85 | 7.21 | -0.01 | 0.35 | -0.09 | 0.00 | 0.00 | 0.00 | 0.00 | 0.00 | 0.00 | 2.732 | 0.000 | 0.00 | 21.5 |
| 1.4 | 7.43 | 7.96 | 7.30 | -0.01 | 0.35 | -0.09 | 0.00 | 0.00 | 0.00 | 0.00 | 0.00 | 0.00 | 2.750 | 0.000 | 0.00 | 21.8 |
| 1.5 | 7.54 | 8.09 | 7.41 | -0.01 | 0.35 | -0.10 | 0.00 | 0.00 | 0.00 | 0.00 | 0.00 | 0.00 | 2.771 | 0.000 | 0.00 | 22.0 |
| 1.6 | 7.68 | 8.24 | 7.53 | -0.01 | 0.36 | -0.11 | 0.00 | 0.00 | 0.00 | 0.00 | 0.00 | 0.00 | 2.795 | 0.000 | 0.00 | 22.4 |
| 1.7 | 7.83 | 8.41 | 7.67 | -0.01 | 0.36 | -0.12 | 0.00 | 0.00 | 0.00 | 0.00 | 0.00 | 0.00 | 2.824 | 0.000 | 0.00 | 22.7 |
| 1.8 | 8.03 | 8.62 | 7.84 | 0.00 | 0.36 | -0.13 | 0.00 | 0.00 | 0.00 | 0.00 | 0.00 | 0.00 | 2.857 | 0.000 | 0.00 | 23.2 |
| 1.9 | 8.28 | 8.88 | 8.06 | 0.01 | 0.35 | -0.14 | 0.00 | 0.00 | 0.00 | 0.00 | 0.00 | 0.00 | 2.899 | 0.000 | 0.00 | 23.7 |
| 2.0 | 8.69 | 9.21 | 8.35 | 0.03 | 0.29 | -0.17 | 0.04 | 0.00 | 0.01 | 0.00 | -0.02 | 0.00 | 2.958 | 0.003 | 0.07 | 24.5 |
| 2.1 | 9.22 | 9.69 | 8.72 | 0.06 | 0.24 | -0.21 | 0.48 | 0.05 | 0.16 | 0.05 | -0.23 | 0.00 | 3.035 | 0.038 | 0.81 | 25.4 |
| 2.2 | 9.09 | 10.38 | 8.96 | 0.02 | 0.57 | -0.32 | 1.06 | 0.27 | 0.36 | 0.14 | -0.44 | -0.02 | 3.080 | 0.092 | 2.05 | 26.0 |
| 2.3 | 9.13 | 11.14 | 9.40 | -0.07 | 0.87 | -0.44 | 1.07 | 1.07 | 0.43 | 0.12 | -0.21 | -0.21 | 3.148 | 0.136 | 3.17 | 26.8 |
| 2.4 | 9.30 | 11.14 | 10.01 | -0.05 | 0.95 | -0.27 | 1.35 | 2.37 | 1.02 | 0.12 | -0.03 | -0.57 | 3.196 | 0.247 | 6.01 | 27.6 |
| 2.5 | 9.54 | 10.35 | 10.07 | -0.24 | 1.04 | 0.19 | 1.45 | 2.84 | 1.76 | 0.20 | 0.29 | -0.50 | 3.176 | 0.318 | 8.06 | 27.5 |
| 2.6 | 9.95 | 10.25 | 10.16 | -0.29 | 0.75 | 0.27 | 2.17 | 2.83 | 2.31 | -0.16 | 0.65 | -0.24 | 3.204 | 0.380 | 10.02 | 28.0 |
| 2.7 | 9.52 | 10.39 | 10.00 | 0.11 | 0.31 | 0.28 | 2.77 | 2.89 | 3.07 | -0.09 | 0.42 | 0.10 | 3.191 | 0.456 | 12.49 | 28.2 |
| 2.8 | 9.40 | 10.64 | 9.52 | -0.13 | 0.56 | -0.20 | 2.81 | 3.52 | 3.60 | 0.34 | 0.15 | 0.11 | 3.182 | 0.520 | 14.77 | 28.3 |
| 2.9 | 9.56 | 10.55 | 9.10 | -0.45 | 0.64 | -0.02 | 3.12 | 3.95 | 3.63 | -0.04 | 0.43 | -0.26 | 3.171 | 0.562 | 16.53 | 28.3 |
| 3.0 | 9.33 | 10.44 | 8.92 | -0.14 | 0.35 | 0.14 | 3.72 | 4.64 | 3.80 | -0.11 | 0.43 | 0.04 | 3.158 | 0.642 | 19.51 | 28.6 |
| 3.1 | 9.04 | 10.14 | 8.81 | -0.33 | 0.35 | -0.09 | 3.65 | 5.11 | 3.58 | 0.08 | 0.20 | 0.15 | 3.124 | 0.658 | 20.68 | 28.3 |
| 3.2 | 9.29 | 9.58 | 9.31 | -0.59 | 0.44 | -0.33 | 3.87 | 5.53 | 3.74 | -0.16 | 0.06 | 0.05 | 3.143 | 0.697 | 22.60 | 28.8 |
| 3.3 | 9.29 | 9.29 | 9.61 | -0.50 | 0.82 | -0.29 | 4.53 | 5.34 | 4.68 | -0.62 | -0.06 | -0.16 | 3.160 | 0.768 | 25.67 | 29.3 |
| 3.4 | 8.75 | 9.61 | 8.81 | -0.04 | 1.14 | -0.38 | 4.84 | 5.60 | 5.44 | -0.76 | 0.44 | -0.17 | 3.127 | 0.847 | 29.18 | 29.4 |
| 3.5 | 8.72 | 9.42 | 8.41 | 0.22 | 0.78 | -0.45 | 5.04 | 6.43 | 5.60 | -0.55 | 0.85 | -0.49 | 3.112 | 0.914 | 32.42 | 29.7 |
| 3.6 | 8.24 | 8.90 | 7.78 | 0.22 | 0.51 | -0.10 | 5.42 | 6.88 | 5.72 | -0.33 | 0.68 | -0.80 | 3.046 | 0.986 | 35.97 | 29.7 |
| 3.7 | 7.94 | 8.29 | 7.61 | 0.17 | 0.63 | 0.20 | 5.26 | 7.34 | 5.53 | -0.36 | 0.67 | -0.65 | 2.994 | 1.009 | 37.85 | 29.4 |
| 3.8 | 8.04 | 7.50 | 7.46 | 0.22 | 0.59 | 0.38 | 5.33 | 7.37 | 5.73 | -0.32 | 0.84 | -0.62 | 2.958 | 1.039 | 40.01 | 29.4 |
| 3.9 | 8.07 | 7.01 | 7.26 | 0.23 | 0.38 | 0.49 | 5.74 | 7.15 | 5.74 | -0.40 | 0.98 | -0.33 | 2.928 | 1.060 | 41.91 | 29.3 |
| 4.0 | 7.60 | 6.78 | 7.18 | 0.50 | 0.15 | 0.48 | 6.38 | 7.00 | 6.01 | -0.42 | 0.82 | -0.33 | 2.903 | 1.113 | 45.13 | 29.6 |
| 4.1 | 6.91 | 6.57 | 6.72 | 0.66 | 0.23 | 0.66 | 6.11 | 6.93 | 6.17 | -0.04 | 0.64 | -0.09 | 2.831 | 1.131 | 47.01 | 29.1 |
| 4.2 | 7.11 | 6.37 | 6.48 | 0.34 | 0.39 | 0.40 | 6.10 | 7.00 | 6.11 | 0.14 | 0.78 | 0.21 | 2.819 | 1.136 | 48.34 | 28.9 |
| 4.3 | 6.78 | 5.99 | 6.31 | 0.32 | 0.19 | 0.20 | 6.55 | 6.85 | 6.09 | 0.00 | 0.94 | -0.07 | 2.780 | 1.169 | 50.93 | 29.0 |
| 4.4 | 6.26 | 6.09 | 6.21 | 0.35 | 0.11 | 0.59 | 6.58 | 6.55 | 6.27 | 0.09 | 0.84 | 0.02 | 2.751 | 1.175 | 52.41 | 28.8 |
| 4.5 | 5.82 | 6.33 | 5.74 | 0.24 | 0.12 | 0.30 | 6.45 | 6.88 | 6.33 | 0.15 | 0.96 | 0.45 | 2.723 | 1.204 | 54.90 | 28.8 |
| 4.6 | 5.69 | 5.92 | 5.58 | 0.15 | -0.23 | -0.04 | 6.08 | 7.43 | 6.03 | 0.00 | 1.01 | 0.19 | 2.684 | 1.213 | 56.56 | 28.6 |
| 4.7 | 5.83 | 5.26 | 5.73 | 0.43 | -0.34 | 0.09 | 6.10 | 7.32 | 6.05 | -0.07 | 0.70 | 0.00 | 2.663 | 1.219 | 58.06 | 28.6 |
| 4.8 | 5.65 | 5.04 | 5.54 | 0.52 | -0.27 | 0.17 | 6.22 | 7.06 | 6.29 | 0.31 | 0.53 | 0.00 | 2.635 | 1.238 | 60.22 | 28.6 |
| 4.9 | 5.58 | 4.91 | 5.37 | 0.18 | -0.08 | 0.21 | 6.17 | 6.89 | 6.24 | 0.52 | 0.49 | 0.07 | 2.609 | 1.233 | 61.21 | 28.3 |
| 5.0 | 5.51 | 4.96 | 5.27 | -0.10 | -0.08 | 0.22 | 6.33 | 6.73 | 6.36 | 0.34 | 0.66 | 0.03 | 2.606 | 1.242 | 62.96 | 28.4 |
| 5.1 | 5.32 | 5.04 | 5.20 | -0.05 | -0.17 | 0.37 | 6.37 | 6.94 | 6.38 | 0.02 | 0.66 | 0.13 | 2.603 | 1.260 | 65.14 | 28.6 |
| 5.2 | 5.19 | 4.74 | 5.00 | 0.26 | -0.22 | 0.34 | 6.48 | 7.01 | 6.76 | 0.13 | 0.68 | 0.36 | 2.585 | 1.305 | 68.78 | 29.0 |
| 5.3 | 4.87 | 4.92 | 4.49 | 0.08 | -0.31 | 0.12 | 6.46 | 6.93 | 6.67 | 0.38 | 0.67 | 0.57 | 2.547 | 1.313 | 70.52 | 28.8 |
| 5.4 | 4.82 | 4.85 | 4.33 | -0.14 | -0.42 | -0.23 | 6.26 | 7.57 | 6.49 | 0.26 | 0.66 | 0.47 | 2.539 | 1.334 | 73.03 | 29.0 |
| 5.5 | 4.92 | 4.25 | 4.26 | -0.12 | -0.63 | -0.30 | 6.23 | 7.81 | 6.33 | 0.04 | 0.57 | 0.21 | 2.511 | 1.352 | 75.39 | 29.2 |
| 5.6 | 5.06 | 3.61 | 4.35 | 0.09 | -0.72 | -0.24 | 6.43 | 7.88 | 6.35 | 0.06 | 0.24 | 0.05 | 2.498 | 1.378 | 78.22 | 29.5 |
| 5.7 | 4.97 | 3.06 | 4.31 | -0.04 | -0.50 | -0.14 | 6.86 | 7.43 | 6.53 | 0.24 | -0.06 | 0.02 | 2.468 | 1.407 | 81.26 | 29.7 |
| 5.8 | 4.48 | 2.96 | 4.15 | -0.13 | -0.20 | -0.16 | 7.03 | 7.03 | 6.74 | 0.05 | 0.00 | 0.00 | 2.429 | 1.427 | 83.89 | 29.7 |
| 5.9 | 4.35 | 2.96 | 3.80 | -0.01 | -0.15 | -0.12 | 6.95 | 6.67 | 6.90 | 0.03 | 0.09 | -0.08 | 2.396 | 1.427 | 85.34 | 29.5 |
| 6.0 | 4.12 | 3.31 | 3.44 | 0.00 | -0.11 | -0.06 | 7.16 | 6.54 | 6.76 | 0.05 | 0.21 | -0.08 | 2.381 | 1.432 | 87.06 | 29.4 |
| 6.1 | 3.85 | 3.39 | 3.41 | -0.02 | -0.29 | 0.03 | 7.09 | 6.97 | 6.56 | 0.05 | 0.20 | -0.16 | 2.375 | 1.447 | 89.46 | 29.6 |
| 6.2 | 3.65 | 2.96 | 3.41 | 0.03 | -0.20 | 0.22 | 7.22 | 7.16 | 6.76 | -0.01 | 0.01 | 0.02 | 2.360 | 1.493 | 93.82 | 30.2 |
| 6.3 | 3.25 | 2.64 | 3.04 | 0.09 | -0.11 | 0.00 | 7.06 | 6.88 | 6.82 | 0.04 | 0.08 | 0.25 | 2.292 | 1.510 | 96.41 | 30.1 |
| 6.4 | 3.22 | 2.77 | 2.82 | 0.12 | -0.05 | -0.19 | 6.88 | 6.77 | 6.64 | 0.10 | 0.00 | 0.04 | 2.270 | 1.489 | 96.62 | 29.7 |
| 6.5 | 3.29 | 2.70 | 2.86 | 0.06 | 0.03 | -0.05 | 6.79 | 6.93 | 6.56 | 0.23 | 0.16 | -0.07 | 2.273 | 1.488 | 98.02 | 29.7 |
| 6.6 | 3.34 | 2.55 | 2.71 | -0.08 | -0.05 | -0.02 | 7.16 | 7.00 | 6.66 | 0.14 | 0.07 | -0.05 | 2.278 | 1.523 | 101.90 | 30.3 |
| 6.7 | 2.89 | 2.37 | 2.64 | 0.03 | 0.16 | 0.02 | 7.33 | 7.16 | 6.72 | 0.10 | 0.07 | -0.05 | 2.256 | 1.567 | 106.41 | 30.9 |
| 6.8 | 2.66 | 1.98 | 2.36 | -0.06 | 0.25 | 0.08 | 7.29 | 7.24 | 6.88 | 0.20 | 0.28 | -0.05 | 2.219 | 1.608 | 110.85 | 31.5 |
| 6.9 | 2.34 | 1.65 | 2.03 | -0.12 | 0.08 | 0.13 | 7.30 | 7.07 | 6.83 | 0.07 | 0.48 | 0.08 | 2.162 | 1.634 | 114.30 | 31.7 |
| 7.0 | 2.15 | 1.40 | 1.70 | -0.03 | -0.06 | 0.02 | 7.20 | 6.95 | 6.69 | 0.06 | 0.40 | 0.17 | 2.111 | 1.645 | 116.72 | 31.8 |
| 7.1 | 1.93 | 1.13 | 1.61 | -0.06 | -0.07 | -0.14 | 7.19 | 6.66 | 6.37 | 0.12 | 0.35 | 0.13 | 2.059 | 1.637 | 117.81 | 31.6 |
| 7.2 | 1.68 | 1.18 | 1.72 | -0.12 | -0.06 | -0.15 | 7.11 | 6.30 | 6.34 | 0.05 | 0.35 | -0.01 | 2.035 | 1.617 | 117.97 | 31.2 |
| 7.3 | 1.48 | 1.38 | 1.62 | -0.02 | -0.04 | -0.13 | 7.01 | 6.34 | 6.53 | -0.03 | 0.35 | -0.12 | 2.036 | 1.628 | 120.46 | 31.4 |
| 7.4 | 1.27 | 1.21 | 1.23 | 0.04 | -0.05 | 0.03 | 6.81 | 6.47 | 6.53 | 0.08 | 0.46 | -0.19 | 1.994 | 1.656 | 124.18 | 31.8 |
| 7.5 | 1.37 | 1.05 | 1.03 | -0.03 | -0.21 | 0.21 | 6.70 | 6.41 | 6.27 | 0.11 | 0.50 | -0.11 | 1.964 | 1.645 | 125.06 | 31.6 |
| 7.6 | 1.22 | 0.86 | 1.07 | -0.05 | -0.35 | 0.19 | 6.90 | 6.41 | 6.17 | 0.09 | 0.39 | 0.17 | 1.953 | 1.663 | 128.08 | 32.0 |
| 7.7 | 0.86 | 0.63 | 0.90 | -0.08 | -0.32 | -0.04 | 6.88 | 6.17 | 6.30 | 0.09 | 0.20 | 0.14 | 1.910 | 1.688 | 131.73 | 32.5 |
| 7.8 | 0.68 | 0.77 | 0.56 | -0.05 | -0.19 | 0.00 | 6.73 | 5.98 | 6.21 | 0.04 | 0.20 | 0.03 | 1.872 | 1.684 | 133.16 | 32.4 |
| 7.9 | 0.40 | 0.73 | 0.30 | -0.06 | -0.18 | 0.06 | 6.68 | 6.13 | 5.93 | 0.11 | 0.18 | 0.09 | 1.836 | 1.701 | 136.22 | 32.8 |
| 8.0 | 0.17 | 0.57 | 0.36 | -0.11 | -0.11 | -0.03 | 6.40 | 6.09 | 5.58 | 0.07 | 0.26 | 0.20 | 1.789 | 1.683 | 136.50 | 32.5 |
| 8.1 | 0.09 | 0.45 | 0.52 | -0.10 | -0.19 | -0.18 | 6.23 | 6.09 | 5.64 | 0.06 | 0.27 | 0.10 | 1.782 | 1.679 | 137.86 | 32.5 |
| 8.2 | 0.01 | 0.24 | 0.29 | -0.14 | -0.15 | -0.10 | 6.06 | 6.04 | 5.78 | 0.02 | 0.25 | -0.04 | 1.752 | 1.701 | 141.34 | 33.0 |
| 8.3 | -0.07 | 0.14 | -0.04 | -0.09 | -0.19 | -0.02 | 5.94 | 5.89 | 5.59 | -0.06 | 0.28 | 0.01 | 1.706 | 1.702 | 143.19 | 33.2 |
| 8.4 | -0.14 | 0.07 | -0.13 | 0.00 | -0.20 | -0.02 | 5.82 | 5.88 | 5.29 | -0.03 | 0.26 | 0.05 | 1.673 | 1.692 | 144.07 | 33.1 |
| 8.5 | -0.23 | -0.14 | -0.07 | -0.02 | -0.22 | -0.07 | 5.71 | 5.86 | 5.05 | 0.06 | 0.19 | 0.10 | 1.642 | 1.687 | 145.31 | 33.1 |
| 8.6 | -0.30 | -0.34 | 0.08 | -0.06 | -0.09 | -0.15 | 5.57 | 5.69 | 4.97 | 0.03 | 0.18 | 0.05 | 1.617 | 1.673 | 145.79 | 32.9 |
| 8.7 | -0.32 | -0.44 | 0.12 | -0.07 | -0.06 | -0.13 | 5.52 | 5.50 | 5.17 | 0.03 | 0.29 | -0.02 | 1.610 | 1.676 | 147.75 | 33.0 |
| 8.8 | -0.50 | -0.49 | -0.26 | -0.07 | -0.09 | -0.10 | 5.45 | 5.34 | 5.20 | 0.02 | 0.38 | 0.00 | 1.570 | 1.698 | 151.43 | 33.8 |
| 8.9 | -0.59 | -0.47 | -0.41 | -0.09 | -0.15 | -0.16 | 5.26 | 5.17 | 4.87 | 0.00 | 0.45 | -0.04 | 1.521 | 1.675 | 151.09 | 33.5 |
| 9.0 | -0.61 | -0.37 | -0.36 | -0.05 | -0.28 | -0.12 | 5.13 | 5.23 | 4.70 | -0.02 | 0.49 | -0.14 | 1.515 | 1.656 | 151.10 | 33.1 |
| 9.1 | -0.70 | -0.60 | -0.35 | -0.07 | -0.40 | -0.03 | 5.05 | 5.39 | 4.61 | -0.01 | 0.44 | -0.14 | 1.499 | 1.673 | 154.33 | 33.6 |
| 9.2 | -0.76 | -0.99 | -0.36 | -0.06 | -0.45 | 0.04 | 4.85 | 5.21 | 4.51 | -0.03 | 0.37 | -0.09 | 1.450 | 1.674 | 156.13 | 34.0 |
| 9.3 | -0.71 | -1.07 | -0.31 | -0.03 | -0.49 | 0.01 | 4.77 | 4.84 | 4.48 | -0.08 | 0.31 | 0.00 | 1.423 | 1.650 | 155.50 | 33.7 |
| 9.4 | -0.77 | -1.02 | -0.37 | 0.08 | -0.52 | -0.06 | 4.72 | 4.67 | 4.50 | -0.03 | 0.21 | 0.01 | 1.409 | 1.644 | 156.61 | 33.7 |
| 9.5 | -0.82 | -1.04 | -0.49 | 0.07 | -0.49 | -0.10 | 4.63 | 4.53 | 4.46 | 0.07 | 0.14 | -0.06 | 1.382 | 1.641 | 158.05 | 34.0 |
| 9.6 | -0.88 | -0.97 | -0.57 | 0.01 | -0.45 | -0.06 | 4.54 | 4.42 | 4.35 | 0.13 | 0.12 | -0.09 | 1.361 | 1.630 | 158.59 | 33.9 |
| 9.7 | -0.89 | -1.00 | -0.61 | -0.09 | -0.51 | -0.08 | 4.42 | 4.42 | 4.27 | 0.17 | 0.11 | -0.11 | 1.345 | 1.625 | 159.80 | 33.9 |
| 9.8 | -0.91 | -1.12 | -0.66 | -0.18 | -0.48 | -0.02 | 4.42 | 4.31 | 4.17 | 0.09 | -0.01 | -0.18 | 1.322 | 1.626 | 161.56 | 34.3 |
| 9.9 | -1.03 | -1.10 | -0.68 | -0.17 | -0.41 | 0.08 | 4.34 | 4.17 | 4.13 | 0.02 | -0.01 | -0.16 | 1.301 | 1.620 | 162.57 | 34.3 |
| 10.0 | -1.09 | -1.15 | -0.76 | -0.17 | -0.39 | 0.12 | 4.25 | 4.17 | 4.05 | -0.05 | -0.03 | -0.08 | 1.279 | 1.624 | 164.58 | 34.7 |
| 10.1 | -1.17 | -1.29 | -0.77 | -0.09 | -0.35 | 0.08 | 4.12 | 4.03 | 4.01 | -0.11 | -0.05 | -0.01 | 1.248 | 1.624 | 166.22 | 35.2 |
| 10.2 | -1.19 | -1.28 | -0.91 | -0.01 | -0.30 | 0.04 | 4.01 | 3.82 | 3.98 | -0.04 | -0.02 | -0.01 | 1.218 | 1.617 | 167.14 | 35.4 |
| 10.3 | -1.24 | -1.24 | -1.04 | -0.05 | -0.32 | 0.04 | 3.93 | 3.76 | 3.82 | 0.01 | 0.00 | -0.04 | 1.191 | 1.610 | 168.09 | 35.6 |
| 10.4 | -1.32 | -1.27 | -1.08 | -0.07 | -0.33 | 0.06 | 3.83 | 3.67 | 3.68 | -0.02 | -0.01 | -0.01 | 1.162 | 1.604 | 169.12 | 35.9 |
| 10.5 | -1.41 | -1.28 | -1.14 | -0.05 | -0.32 | 0.02 | 3.67 | 3.61 | 3.50 | -0.02 | -0.01 | 0.00 | 1.126 | 1.596 | 169.80 | 36.3 |
| 10.6 | -1.38 | -1.35 | -1.07 | -0.08 | -0.34 | 0.00 | 3.48 | 3.53 | 3.33 | 0.02 | 0.00 | -0.04 | 1.096 | 1.572 | 168.87 | 36.1 |
| 10.7 | -1.34 | -1.40 | -1.06 | -0.15 | -0.36 | 0.05 | 3.40 | 3.38 | 3.29 | -0.03 | -0.04 | -0.05 | 1.077 | 1.557 | 168.90 | 36.1 |
| 10.8 | -1.35 | -1.39 | -1.09 | -0.09 | -0.36 | 0.05 | 3.30 | 3.22 | 3.16 | -0.12 | -0.05 | 0.01 | 1.048 | 1.541 | 168.69 | 36.3 |
| 10.9 | -1.34 | -1.33 | -1.03 | -0.01 | -0.36 | 0.01 | 3.20 | 3.11 | 3.05 | -0.08 | -0.12 | -0.03 | 1.030 | 1.515 | 167.37 | 35.9 |
| 11.0 | -1.33 | -1.31 | -1.00 | -0.04 | -0.32 | 0.05 | 3.10 | 3.06 | 3.00 | -0.04 | -0.10 | -0.05 | 1.017 | 1.500 | 167.21 | 35.7 |
| 11.1 | -1.29 | -1.31 | -0.99 | -0.05 | -0.38 | 0.08 | 3.03 | 2.96 | 2.95 | -0.07 | -0.13 | 0.00 | 1.004 | 1.484 | 166.98 | 35.6 |
| 11.2 | -1.31 | -1.26 | -1.02 | 0.00 | -0.33 | 0.04 | 3.00 | 2.89 | 2.87 | -0.06 | -0.24 | 0.02 | 0.990 | 1.475 | 167.44 | 35.7 |
| 11.3 | -1.34 | -1.26 | -0.96 | -0.03 | -0.25 | 0.04 | 2.89 | 2.88 | 2.79 | -0.03 | -0.25 | -0.01 | 0.975 | 1.463 | 167.51 | 35.6 |
| 11.4 | -1.33 | -1.32 | -0.98 | -0.04 | -0.17 | 0.06 | 2.79 | 2.80 | 2.78 | -0.07 | -0.23 | 0.00 | 0.956 | 1.457 | 168.38 | 35.9 |
| 11.5 | -1.29 | -1.32 | -1.00 | 0.00 | -0.17 | 0.06 | 2.73 | 2.69 | 2.66 | -0.07 | -0.17 | 0.03 | 0.934 | 1.440 | 167.89 | 35.8 |
| 11.6 | -1.33 | -1.32 | -0.92 | 0.01 | -0.21 | 0.03 | 2.69 | 2.61 | 2.59 | -0.05 | -0.18 | 0.04 | 0.921 | 1.427 | 167.77 | 35.8 |
| 11.7 | -1.35 | -1.30 | -0.88 | 0.02 | -0.18 | 0.01 | 2.59 | 2.47 | 2.62 | -0.03 | -0.24 | 0.02 | 0.906 | 1.413 | 167.61 | 35.9 |
| 11.8 | -1.38 | -1.20 | -0.99 | 0.00 | -0.08 | 0.04 | 2.48 | 2.41 | 2.64 | 0.00 | -0.24 | 0.01 | 0.891 | 1.409 | 168.51 | 36.1 |
| 11.9 | -1.36 | -1.20 | -1.06 | -0.04 | -0.06 | 0.03 | 2.35 | 2.40 | 2.49 | 0.00 | -0.17 | 0.05 | 0.864 | 1.397 | 168.44 | 36.4 |
| 12.0 | -1.30 | -1.20 | -1.04 | -0.05 | -0.07 | -0.01 | 2.25 | 2.33 | 2.39 | -0.04 | -0.15 | 0.04 | 0.844 | 1.376 | 167.36 | 36.4 |
| 12.5 | -1.09 | -1.10 | -0.95 | 0.00 | -0.05 | -0.02 | 1.98 | 2.05 | 2.04 | -0.04 | -0.12 | 0.01 | 0.785 | 1.289 | 163.31 | 35.3 |
| 13.0 | -0.94 | -1.01 | -0.83 | -0.03 | -0.07 | -0.04 | 1.73 | 1.84 | 1.83 | -0.03 | -0.06 | -0.02 | 0.741 | 1.214 | 160.02 | 34.3 |
| 13.5 | -0.86 | -0.95 | -0.71 | 0.04 | -0.08 | 0.01 | 1.53 | 1.58 | 1.65 | -0.01 | -0.08 | -0.02 | 0.691 | 1.147 | 156.93 | 33.9 |
| 14.0 | -0.71 | -0.81 | -0.61 | 0.01 | -0.05 | 0.03 | 1.40 | 1.44 | 1.54 | -0.02 | -0.07 | 0.01 | 0.677 | 1.079 | 153.09 | 32.0 |
| 14.5 | -0.62 | -0.73 | -0.53 | 0.01 | -0.04 | 0.01 | 1.26 | 1.26 | 1.39 | 0.00 | -0.09 | 0.02 | 0.641 | 1.018 | 149.62 | 31.4 |
| 15.0 | -0.50 | -0.59 | -0.44 | 0.01 | -0.03 | 0.00 | 1.15 | 1.13 | 1.23 | -0.01 | -0.06 | 0.00 | 0.619 | 0.945 | 143.72 | 29.7 |
| 15.5 | -0.42 | -0.53 | -0.38 | 0.02 | -0.03 | 0.02 | 1.05 | 1.02 | 1.17 | 0.01 | -0.07 | 0.00 | 0.603 | 0.897 | 140.87 | 28.7 |
| 16.0 | -0.38 | -0.43 | -0.35 | 0.01 | -0.04 | 0.02 | 0.99 | 0.94 | 1.09 | 0.01 | -0.04 | -0.01 | 0.588 | 0.856 | 138.81 | 27.9 |
| 16.5 | -0.28 | -0.32 | -0.30 | 0.01 | -0.03 | 0.02 | 0.95 | 0.88 | 1.03 | 0.00 | -0.06 | 0.00 | 0.591 | 0.805 | 134.63 | 25.8 |
| 17.0 | -0.23 | -0.28 | -0.24 | 0.00 | -0.01 | 0.02 | 0.87 | 0.81 | 0.96 | 0.02 | -0.04 | 0.04 | 0.575 | 0.764 | 131.71 | 25.1 |
| 17.5 | -0.18 | -0.22 | -0.21 | 0.00 | 0.00 | 0.00 | 0.82 | 0.77 | 0.88 | 0.01 | -0.04 | 0.01 | 0.566 | 0.725 | 128.56 | 24.0 |
| 18.0 | -0.14 | -0.16 | -0.15 | -0.01 | -0.01 | 0.00 | 0.79 | 0.74 | 0.82 | 0.00 | -0.04 | 0.01 | 0.569 | 0.688 | 125.52 | 22.5 |
| 18.5 | -0.11 | -0.12 | -0.11 | -0.01 | 0.00 | 0.00 | 0.75 | 0.68 | 0.76 | -0.01 | -0.04 | 0.01 | 0.558 | 0.652 | 122.23 | 21.8 |
| 19.0 | -0.08 | -0.06 | -0.09 | 0.00 | -0.01 | -0.02 | 0.69 | 0.65 | 0.73 | -0.01 | -0.03 | 0.00 | 0.554 | 0.621 | 119.65 | 20.9 |
| 19.5 | -0.05 | -0.03 | -0.05 | 0.00 | -0.01 | -0.01 | 0.64 | 0.63 | 0.68 | -0.01 | -0.03 | 0.01 | 0.553 | 0.590 | 116.66 | 19.9 |
| 20.0 | 0.00 | -0.01 | -0.04 | -0.01 | -0.01 | 0.00 | 0.60 | 0.58 | 0.62 | 0.00 | -0.02 | 0.00 | 0.542 | 0.557 | 112.95 | 19.4 |
| 20.5 | 0.02 | 0.02 | 0.00 | 0.00 | 0.00 | -0.01 | 0.58 | 0.56 | 0.60 | -0.01 | -0.02 | 0.01 | 0.546 | 0.532 | 110.50 | 18.3 |
| 21.0 | 0.05 | 0.04 | 0.02 | -0.01 | 0.00 | 0.00 | 0.55 | 0.54 | 0.57 | 0.00 | -0.02 | 0.00 | 0.545 | 0.511 | 108.72 | 17.7 |
| 21.5 | 0.06 | 0.05 | 0.05 | 0.00 | -0.01 | -0.01 | 0.53 | 0.49 | 0.53 | -0.01 | -0.03 | -0.01 | 0.535 | 0.482 | 104.93 | 17.3 |
| 22.0 | 0.06 | 0.04 | 0.05 | 0.00 | 0.01 | 0.00 | 0.50 | 0.50 | 0.51 | 0.00 | -0.02 | 0.00 | 0.527 | 0.475 | 105.81 | 17.5 |

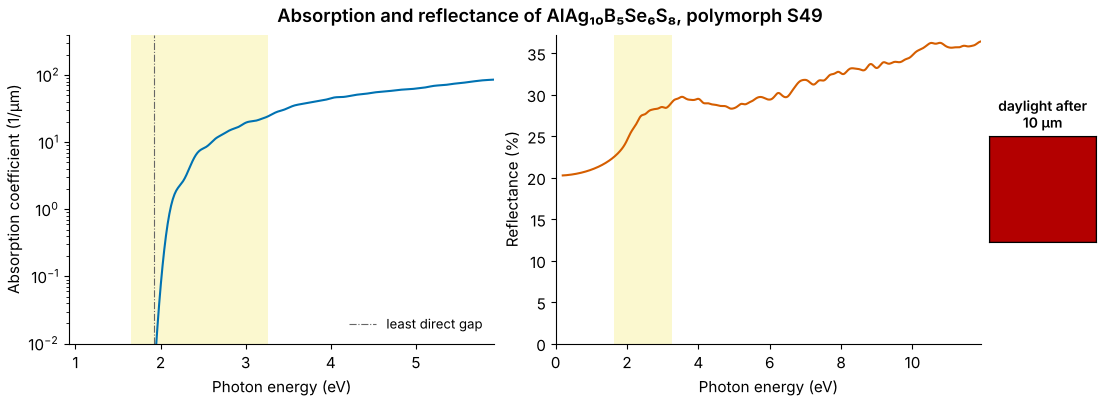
The absorption coefficient of the mean permittivity (left), and the reflectance face on as a mean over polarisations, smoothed by 0.05 eV (middle), moved up by 0.55 eV to HSE06's gap. Yellow marks the visible range. The square is the colour of daylight after 10 µm of the crystal, with no loss to reflection.

Daylight that has passed 10 µm of the crystal has the CIELAB coordinates L* 32, a* 76, b* 55, which is dark red. With no shift it has L* 0, a* 0, b* 0, which is black. Daylight and the eye are the CIE's standards, D65 and the observer of 1931.

These are the most prominent peaks of the mean ε₂ between bands below 12 eV, after smoothing by 0.1 eV. The shares are those of the transitions within 0.25 eV of each, by the shells on which they start and end.

| Energy (eV) | ε₂ | Largest shares |
| --- | --- | --- |
| 6.80 | 7.08 | Ag d → B p 11% and Ag d → Se p 10% |

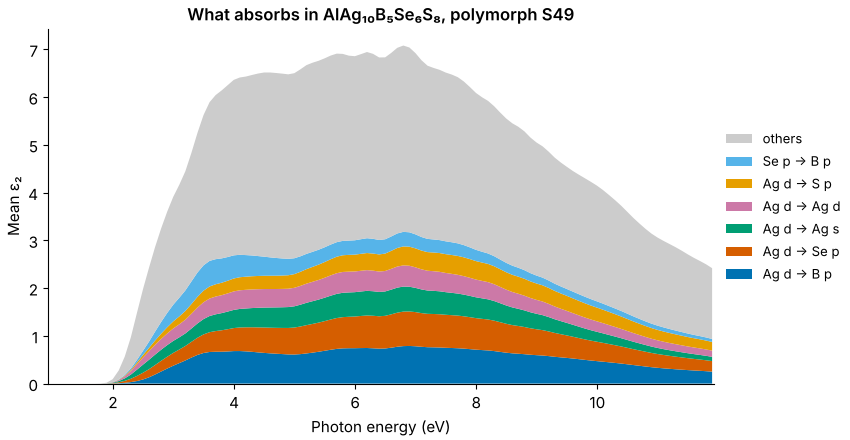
The mean ε₂, moved up by 0.55 eV to HSE06's gap, smoothed by 0.1 eV and split by the shells on which its transitions start and end. The shares are those at the coarser mesh's points, by the states' weights in the atoms' spheres.

#### Energy loss and films

A fast electron loses energy in proportion to −Im(1/ε), which peaks at a plasmon, where ε₁ passes through zero. A peak at which ε₁ stays far from zero comes from transitions between bands, and the main plasmon can lie above the range shown. Local fields, which are left out, move such peaks, and transitions above 30 eV count here only by their static part. The curve is highest near the end of its range, and isn't reliable there, since local fields can damp such a rise strongly and the calculated bands are running out.

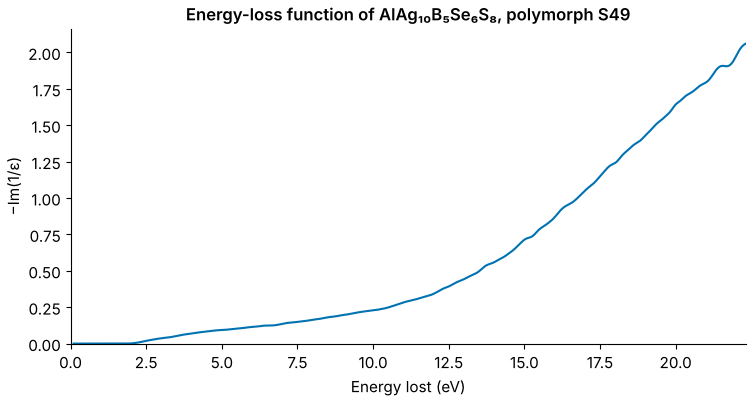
The loss function of the mean permittivity, as fast electrons would see it at small angles, moved up by 0.55 eV to HSE06's gap, smoothed by 0.1 eV.

A free-standing film of thickness d passes the share |(1 − r²) e^(iδ) / (1 − r² e^(2iδ))|² of the light, with r = (√ε − 1)/(√ε + 1) and δ = 2π √ε d/λ. The table gives it in %, for the mean permittivity.

| Wavelength (nm) | 50 nm | 200 nm | 1000 nm |
| --- | --- | --- | --- |
| 193 | 0.6 | 0.0 | 0.0 |
| 248 | 2.7 | 0.0 | 0.0 |
| 355 | 12.0 | 0.1 | 0.0 |
| 405 | 20.8 | 0.9 | 0.0 |
| 486 | 28.7 | 8.6 | 0.0 |
| 589 | 34.4 | 71.2 | 21.1 |
| 656 | 38.9 | 57.6 | 69.2 |
| 1064 | 58.6 | 99.5 | 89.3 |
| 1550 | 74.1 | 52.5 | 43.9 |
| 2500 | 87.9 | 45.1 | 85.4 |

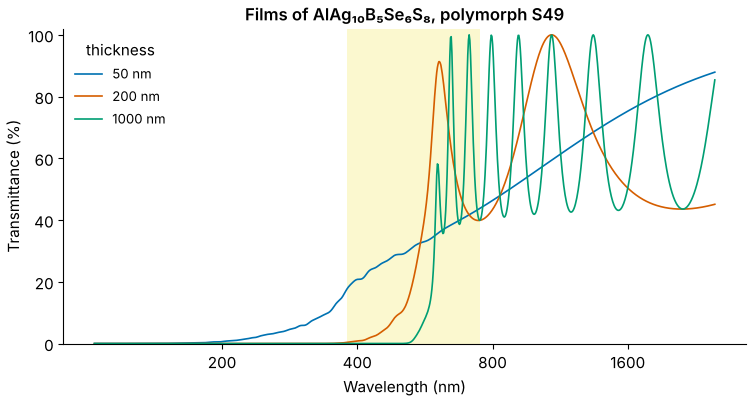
The transmittance of free-standing films of fine grains, with their interference fringes, moved up by 0.55 eV to HSE06's gap. Yellow marks the visible range.

#### Refractive index

Under the gap the principal indices are the roots of the tensor's eigenvalues, and the birefringence is the greatest less the least. The lattice's part, which lowers the index in the infrared, is left out.

| Wavelength (nm) | Least | Middle | Greatest | Mean | Birefringence |
| --- | --- | --- | --- | --- | --- |
| 1064 | 2.610 | 2.737 | 2.782 | 2.710 | 0.172 |
| 1550 | 2.572 | 2.696 | 2.737 | 2.668 | 0.165 |
| 2500 | 2.553 | 2.675 | 2.715 | 2.647 | 0.162 |
| 5000 | 2.544 | 2.666 | 2.704 | 2.638 | 0.160 |

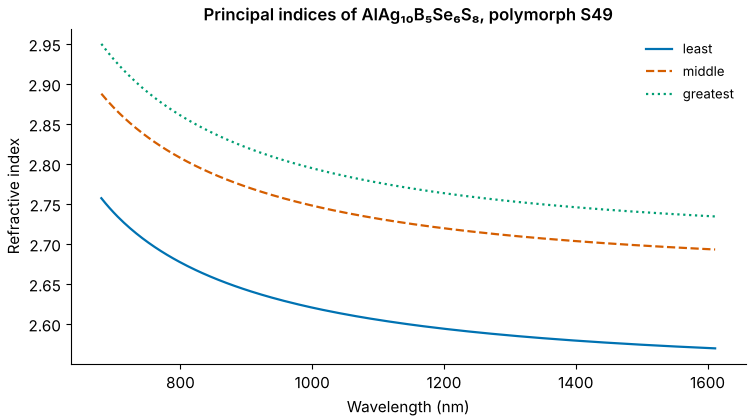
The three principal refractive indices where the crystal doesn't absorb by direct transitions, moved up by 0.55 eV to HSE06's gap. The lattice's part is left out.

Up to 1.44 eV the mean permittivity fits Sellmeier's form n² = 4.0569 + 2.8917 λ²/(λ² − 0.13749), with λ in µm, and misses by 2.5e-04 as a root mean square. From it come the group index, n − λ dn/dλ, and the dispersion of the group velocity, λ³/(2πc²) d²n/dλ². The lattice's part, which turns the dispersion negative in the infrared, is left out.

| Wavelength (nm) | Index | Group index | Dispersion (fs²/mm) |
| --- | --- | --- | --- |
| 1064 | 2.711 | 2.879 | 1104 |
| 1550 | 2.669 | 2.739 | 616 |
| 2500 | 2.648 | 2.673 | 342 |

#### Excitons

The gap is indirect, so this is the exciton between the two band edges, and not the one that light makes directly. The band structure's run gave the edges' curvatures along x, y and z, as inverse masses in units of the free electron's: 0.388, 0.483, 0.577 for holes and 2.982, 3.601, 2.656 for electrons. Their means are 0.483 and 3.080, so the reduced mass is μ = 1/(0.483 + 3.080) = 0.281. With the electronic permittivity ε = 6.95, the hydrogen model binds an exciton by 13.606 eV × μ/ε² = 79 meV, at a radius of 0.529 Å × ε/μ = 13.1 Å. The model leaves out the masses' anisotropy, and the lattice's own screening, which would lower the binding. kT at 300 K is 25.9 meV.

#### As a solar absorber

A film of thickness d with a mirror behind it absorbs the share 1 − exp(−2αd) of each energy in the standard spectrum AM1.5G (ASTM G173, 1000 W/m²), which gives its short-circuit current J. Its dark current is taken as the emission of a perfect absorber with its gap of 1.7984 eV, without spin–orbit coupling, at 300 K: J₀ = 2πq (kT)³ (x² + 2x + 2) exp(−x)/(h³c²) = 8.37e-25 mA/cm², with q the electron's charge and x the gap over kT. So a weak edge lowers the current, and isn't allowed to raise the open-circuit voltage, V = kT ln(J/J₀ + 1)/q. The efficiency is the greatest power on the diode's curve, J × V × the fill factor, over the sunlight's. All the sunlight above the gap would give 19.7 mA/cm² and 27.2%, which is Shockley and Queisser's limit. Defects, reflection and transport are left out.

| Thickness (nm) | J (mA/cm²) | Share of the light above the gap (%) | V (V) | Fill factor | Efficiency (%) |
| --- | --- | --- | --- | --- | --- |
| 50 | 6.64 | 34 | 1.482 | 0.913 | 9.0 |
| 100 | 8.87 | 45 | 1.490 | 0.914 | 12.1 |
| 200 | 10.70 | 54 | 1.495 | 0.914 | 14.6 |
| 500 | 12.46 | 63 | 1.498 | 0.914 | 17.1 |
| 1000 | 13.35 | 68 | 1.500 | 0.914 | 18.3 |
| 2000 | 13.98 | 71 | 1.501 | 0.914 | 19.2 |
| 5000 | 14.64 | 74 | 1.503 | 0.914 | 20.1 |

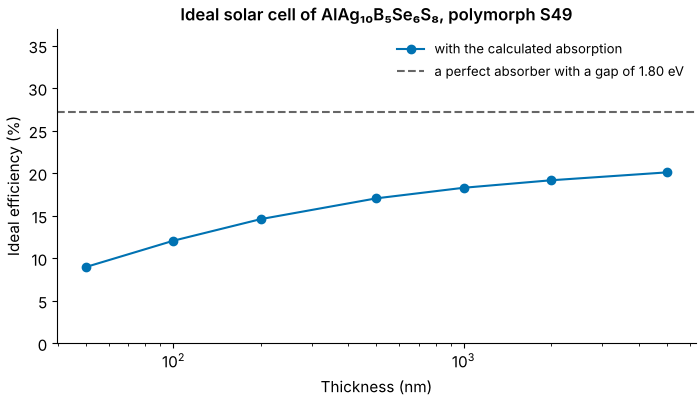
An ideal solar cell's efficiency against the film's thickness, with two passes of the light and a perfect absorber's dark current.

#### Error bars

Each value was found again from the coarser mesh's spectrum, and with the gap raised by its own error bar. Its error bar is the root of the sum of the two changes' squares. That covers the sampling of the Brillouin zone alone. The last column has each value with r²SCAN+rVV10's own gap, and so shows how much it hangs on the functional. Neither covers excitons, local fields or the lattice's motion.

|  | Finer mesh | Coarser mesh | Gap raised by its error bar | ± | With no shift |
| --- | --- | --- | --- | --- | --- |
| Mean electronic permittivity after the shift | 6.948 | 7.142 | 6.916 | 0.196 | 7.654 |
| Least principal permittivity | 6.459 | 6.544 | 6.430 | 0.089 | 7.088 |
| Greatest principal permittivity | 7.296 | 7.590 | 7.261 | 0.296 | 8.066 |
| Mean index at 1064 nm | 2.7098 | 2.7593 | 2.7018 | 0.0501 | 2.8945 |
| Birefringence at 1064 nm without local fields | 0.1723 | 0.2263 | 0.1712 | 0.0540 | 0.1971 |
| Energy at which absorption first reaches 1 per µm (eV) | 2.114 | 2.032 | 2.142 | 0.087 | 1.595 |
| Absorption 0.5 eV above the least direct gap (1/µm) | 6.69 | 16.65 | 6.77 | 9.96 | 5.12 |
| Absorption 1 eV above the least direct gap (1/µm) | 17.10 | 19.19 | 17.29 | 2.10 | 13.72 |
| Ideal solar efficiency of a 500 nm film (%) | 17.05 | 19.51 | 16.63 | 2.49 | 22.79 |
| Ideal solar efficiency of a 2 µm film (%) | 19.18 | 20.80 | 18.71 | 1.69 | 25.52 |
| Solar limit of a perfect absorber with the same gap (%) | 27.18 | 27.18 | 26.60 | 0.59 | 33.01 |
| Reflectance at 589 nm (%) | 25.47 | 29.02 | 25.17 | 3.56 | 28.66 |

The error bar of HSE06's gaps is the 0.0291 eV between its two meshes, and covers the mesh alone.

#### Limits

The least gap is 0.13 eV under the least direct one, and absorption between the two, which needs a phonon, is left out.

The shift rests on HSE06. Another hybrid can give another gap, which the error bars don't cover.

Local fields differ between the axes, so they can change the birefringence by far more than its error bar here. A self-consistent response to a field includes them, and this spectrum doesn't.

Gaussians at a few k-points give the absorption just above the edge as separate bumps, and what they spill under the least direct gap is cut from ε₂ but kept in ε₁. So the onset and any thin film's efficiency are rough.



Further known sources of error: the limited number of empty bands.

## Carrier masses of AlAg10B5Se6S8 (S49)

The bands are VASP's, in r²SCAN, with a Hubbard U where the polymorph has one.

The values are those of state S49, which stands for the polymorph.

### The bands

The cell, in Å, is the one relaxed in r²SCAN+rVV10, with 60 atoms. Tensors below are in its Cartesian frame, directions in square brackets are the nearest short multiples of its vectors, within 8°, and k-points are fractions of its reciprocal vectors.

```
    9.7213    -0.0119    -0.0255
    2.2589    10.7864     0.0034
    1.6681     3.7882    11.3502
```

The density was found in r²SCAN without spin–orbit coupling, in VASP, with plane waves to 500 eV on a 3×3×3 mesh. rVV10, which serves the forces, is left out.

VASP printed these iterations, with the energy, its change and the residuals:

```
       N       E                     dE             d eps       ncg     rms          rms(c)
DAV:   1    -0.790690791383E+03   -0.79069E+03   -0.14676E+01 13920   0.132E+01    0.528E+00
DAV:   2    -0.790401548475E+03    0.28924E+00   -0.11338E+00 14805   0.702E+00    0.344E+00
DAV:   3    -0.790407949168E+03   -0.64007E-02   -0.39372E-01 15180   0.180E+00    0.166E+00
DAV:   4    -0.790410923158E+03   -0.29740E-02   -0.10593E-01 14955   0.199E+00    0.666E-01
DAV:   5    -0.790409476541E+03    0.14466E-02   -0.23763E-02 14730   0.108E+00    0.175E-01
DAV:   6    -0.790409158563E+03    0.31798E-03   -0.22677E-03 13845   0.290E-01    0.106E-01
DAV:   7    -0.790409165013E+03   -0.64505E-05   -0.36998E-04  8865   0.853E-02    0.447E-02
DAV:   8    -0.790409179428E+03   -0.14415E-04   -0.16628E-04  6300   0.612E-02    0.212E-02
DAV:   9    -0.790409191780E+03   -0.12352E-04   -0.13176E-04  6300   0.824E-02    0.105E-02
DAV:  10    -0.790409204818E+03   -0.13038E-04   -0.67802E-05  6300   0.449E-02    0.653E-03
DAV:  11    -0.790409209536E+03   -0.47176E-05   -0.43425E-05  6225   0.301E-02
   1 F= -.79040921E+03 E0= -.79040921E+03  d E =-.788840E-21
```

Transport needs the bands' slopes within a few kT of each edge, which a uniform mesh smooths over where a valley is narrow. So the levels were found on a 6×4×4 mesh, and its spacing was then halved, up to three times, wherever a band bends sharply near an edge. That gave 84 distinct k-points, 52 of them on the uniform mesh. 18 valence and 7 conduction bands come within 1.2 eV of the edges, and BoltzTraP2 fitted each by a Fourier series that reaches 105 Å in real space. The density, the levels and the fit took 3506 s on 60 CPUs (AMD EPYC).

These are the levels in eV that VASP returned at those k-points, beginning with the nearest to either edge. V1 is the highest valence level and C1 the lowest conduction level.

| k | V3 | V2 | V1 | C1 | C2 | C3 |
| --- | --- | --- | --- | --- | --- | --- |
| (0, 0, 0) | 3.7589 | 3.8651 | 3.9091 | 5.3129 | 5.8912 | 6.1071 |
| (0, 0.5, 0.5) | 3.8191 | 3.8836 | 4.0349 | 5.7768 | 5.8455 | 6.0175 |
| (0, 0.25, 0.5) | 3.7751 | 3.8489 | 4.0273 | 5.7414 | 5.8804 | 5.9704 |
| (0.5, 0.5, 0) | 3.7745 | 3.8413 | 4.0265 | 5.7649 | 5.8798 | 6.0697 |
| (0.167, 0.5, −0.25) | 3.8173 | 3.8926 | 4.0238 | 5.8020 | 5.8449 | 5.9771 |
| (0.167, 0.25, −0.25) | 3.7804 | 3.8713 | 4.0235 | 5.6975 | 5.8639 | 6.0039 |
| (0.167, 0.5, 0.5) | 3.8099 | 3.8922 | 4.0204 | 5.7748 | 5.8342 | 6.0246 |
| (0.333, 0.5, 0) | 3.7807 | 3.8496 | 4.0172 | 5.7686 | 5.8570 | 6.0683 |
| (0.333, 0.5, −0.25) | 3.8111 | 3.9053 | 4.0160 | 5.7672 | 5.8893 | 6.0208 |
| (0.167, −0.25, 0.5) | 3.7816 | 3.8524 | 4.0133 | 5.7509 | 5.9015 | 6.0542 |
| (0.333, 0.25, −0.25) | 3.7726 | 3.8806 | 4.0130 | 5.7609 | 5.8842 | 5.9970 |
| (0.167, 0.25, 0.5) | 3.7725 | 3.8763 | 4.0078 | 5.7786 | 5.8411 | 5.9542 |
| (0, 0.5, 0.25) | 3.8004 | 3.8964 | 4.0033 | 5.7733 | 5.8316 | 6.0189 |
| (0.083, 0, 0) | 3.7542 | 3.8583 | 3.9167 | 5.3480 | 5.8877 | 6.0952 |
| (0.5, 0.25, 0) | 3.7808 | 3.8342 | 3.9998 | 5.7770 | 5.9001 | 6.0314 |
| (0.333, 0.25, 0) | 3.7590 | 3.8332 | 3.9989 | 5.7077 | 5.8409 | 6.0819 |
| (0, 0, 0.5) | 3.7835 | 3.8877 | 3.9976 | 5.7122 | 5.8721 | 5.9659 |
| (0, 0.25, −0.25) | 3.7930 | 3.8526 | 3.9956 | 5.6859 | 5.8633 | 6.0189 |
| (0.333, 0.5, 0.5) | 3.8197 | 3.9037 | 3.9950 | 5.7463 | 5.8753 | 6.0512 |
| (0.5, 0.5, 0.25) | 3.8132 | 3.8991 | 3.9945 | 5.7491 | 5.8993 | 6.0584 |
| (0, 0, 0.125) | 3.7644 | 3.8754 | 3.9133 | 5.3597 | 5.8972 | 6.0959 |
| (0.333, −0.25, −0.25) | 3.7760 | 3.8682 | 3.9908 | 5.7622 | 5.9227 | 5.9575 |
| (0.5, 0.5, 0.5) | 3.8236 | 3.9120 | 3.9901 | 5.7305 | 5.9266 | 6.0437 |
| (0.167, −0.25, −0.25) | 3.7567 | 3.8458 | 3.9872 | 5.7155 | 5.8889 | 5.9467 |
| (0, 0.125, 0.375) | 3.7787 | 3.8659 | 3.9868 | 5.6181 | 5.9083 | 5.9885 |
| (0.167, 0, 0.5) | 3.7760 | 3.8935 | 3.9850 | 5.7555 | 5.9018 | 5.9646 |
| (0.167, 0.5, 0) | 3.8020 | 3.8840 | 3.9848 | 5.7715 | 5.8229 | 6.0884 |
| (0.083, 0.125, −0.25) | 3.7838 | 3.8700 | 3.9843 | 5.5590 | 5.8987 | 6.0435 |
| (0.167, 0.5, 0.25) | 3.7486 | 3.9036 | 3.9842 | 5.7451 | 5.8258 | 6.0935 |
| (0.333, −0.25, 0.5) | 3.8062 | 3.8658 | 3.9818 | 5.7459 | 5.8993 | 6.0306 |
| (0, 0, 0.375) | 3.7812 | 3.8871 | 3.9807 | 5.6207 | 5.9244 | 5.9710 |
| (0.333, 0.5, 0.25) | 3.7649 | 3.9018 | 3.9803 | 5.7513 | 5.8434 | 6.0908 |
| (0.5, 0.25, 0.25) | 3.7828 | 3.8641 | 3.9786 | 5.7457 | 5.9368 | 6.0112 |
| (0.083, 0.125, 0.375) | 3.7645 | 3.8809 | 3.9779 | 5.6324 | 5.8933 | 5.9723 |
| (0.333, 0, −0.25) | 3.7846 | 3.8610 | 3.9771 | 5.7253 | 5.8601 | 6.0104 |
| (0.5, 0.25, −0.25) | 3.8022 | 3.8631 | 3.9746 | 5.7719 | 5.8970 | 6.0168 |
| (0.333, 0.25, 0.5) | 3.7968 | 3.8762 | 3.9728 | 5.7680 | 5.9069 | 5.9793 |
| (0.167, 0, −0.25) | 3.7778 | 3.8652 | 3.9723 | 5.5566 | 5.9021 | 6.0438 |
| (0, 0.25, 0.25) | 3.7410 | 3.8396 | 3.9717 | 5.5941 | 5.8652 | 6.0624 |
| (0.167, −0.25, 0.25) | 3.7655 | 3.8596 | 3.9689 | 5.7529 | 5.8758 | 6.0543 |
| (0.083, 0, 0.375) | 3.7731 | 3.8930 | 3.9681 | 5.6525 | 5.9175 | 5.9609 |
| (0.333, −0.25, 0) | 3.8009 | 3.8336 | 3.9675 | 5.7941 | 5.8875 | 6.0120 |
| (0.333, 0.25, 0.25) | 3.7503 | 3.8508 | 3.9658 | 5.7331 | 5.8197 | 6.0840 |
| (0.167, 0.25, 0) | 3.7686 | 3.8394 | 3.9654 | 5.5606 | 5.8421 | 6.1221 |
| (0, 0.125, −0.25) | 3.7876 | 3.8662 | 3.9643 | 5.5638 | 5.8989 | 6.0387 |
| (0, 0.125, 0) | 3.7599 | 3.8631 | 3.9048 | 5.3865 | 5.8811 | 6.0982 |
| (0.083, 0, −0.125) | 3.7638 | 3.8646 | 3.9272 | 5.3867 | 5.8962 | 6.0863 |
| (0.083, 0.125, 0) | 3.7643 | 3.8503 | 3.9257 | 5.3872 | 5.8759 | 6.1147 |
| (0, 0.5, 0) | 3.8080 | 3.8982 | 3.9630 | 5.7762 | 5.8087 | 6.0855 |
| (0.5, 0, 0) | 3.7819 | 3.8451 | 3.9629 | 5.7957 | 5.9301 | 5.9964 |
| (0.5, 0.25, 0.5) | 3.8127 | 3.8699 | 3.9623 | 5.7355 | 5.9438 | 5.9974 |
| (0.25, 0.125, 0) | 3.7337 | 3.8412 | 3.9623 | 5.5573 | 5.8545 | 6.0862 |
| (0.167, 0.25, 0.25) | 3.7607 | 3.8521 | 3.9590 | 5.6045 | 5.8306 | 6.0818 |
| (0.333, 0, 0.5) | 3.7936 | 3.8863 | 3.9587 | 5.7822 | 5.8896 | 6.0084 |
| (0.083, 0, −0.25) | 3.7786 | 3.8741 | 3.9582 | 5.4941 | 5.9133 | 6.0605 |
| (0.333, −0.25, 0.25) | 3.7698 | 3.8659 | 3.9559 | 5.7795 | 5.8882 | 6.0447 |
| (0.25, 0.125, 0.125) | 3.7419 | 3.8331 | 3.9535 | 5.5777 | 5.8454 | 6.0945 |
| (0.333, 0, 0) | 3.7457 | 3.8527 | 3.9528 | 5.7185 | 5.8386 | 6.0313 |
| (0.083, 0, 0.125) | 3.7570 | 3.8690 | 3.9167 | 5.3979 | 5.8906 | 6.0865 |
| (0, 0.125, 0.25) | 3.7565 | 3.8610 | 3.9519 | 5.4912 | 5.8924 | 6.0673 |
| (0, 0.125, 0.125) | 3.7465 | 3.8572 | 3.9221 | 5.4014 | 5.8838 | 6.0903 |
| (0.083, 0.125, 0.25) | 3.7530 | 3.8671 | 3.9479 | 5.5006 | 5.8790 | 6.0562 |
| (0.5, 0, 0.25) | 3.7889 | 3.8639 | 3.9468 | 5.7733 | 5.9121 | 5.9974 |
| (0.083, 0.125, −0.125) | 3.7758 | 3.8597 | 3.9459 | 5.4484 | 5.8847 | 6.1020 |
| (0.167, 0.125, 0) | 3.7534 | 3.8430 | 3.9456 | 5.4497 | 5.8665 | 6.1033 |
| (0.167, 0, −0.125) | 3.7558 | 3.8544 | 3.9450 | 5.4707 | 5.8859 | 6.0553 |
| (0.083, 0.125, 0.125) | 3.7556 | 3.8508 | 3.9307 | 5.4061 | 5.8741 | 6.1006 |
| (0.25, 0, 0) | 3.7302 | 3.8483 | 3.9436 | 5.5772 | 5.8589 | 6.0480 |
| (0.167, 0.125, 0.125) | 3.7531 | 3.8409 | 3.9426 | 5.4702 | 5.8608 | 6.0968 |
| (0, 0, 0.25) | 3.7741 | 3.8852 | 3.9416 | 5.4780 | 5.9135 | 6.0483 |
| (0.333, 0, 0.25) | 3.7710 | 3.8432 | 3.9416 | 5.7881 | 5.8631 | 6.0118 |
| (0.25, 0, 0.125) | 3.7420 | 3.8404 | 3.9389 | 5.6197 | 5.8590 | 6.0655 |
| (0.167, −0.125, −0.125) | 3.7352 | 3.8490 | 3.9372 | 5.5557 | 5.8772 | 6.0032 |
| (0.167, 0, 0.25) | 3.7579 | 3.8724 | 3.9356 | 5.5967 | 5.8890 | 6.0300 |
| (0.5, 0, 0.5) | 3.8121 | 3.8882 | 3.9341 | 5.7621 | 5.8888 | 6.0125 |
| (0.083, 0, 0.25) | 3.7644 | 3.8885 | 3.9312 | 5.5150 | 5.9048 | 6.0361 |
| (0.167, −0.25, 0) | 3.7954 | 3.8312 | 3.9310 | 5.7186 | 5.8327 | 6.0108 |
| (0.167, 0, 0) | 3.7413 | 3.8487 | 3.9309 | 5.4438 | 5.8770 | 6.0706 |
| (0.167, 0, 0.125) | 3.7478 | 3.8514 | 3.9294 | 5.4919 | 5.8776 | 6.0743 |
| (0.083, −0.125, −0.125) | 3.7346 | 3.8537 | 3.9252 | 5.4561 | 5.8869 | 6.0471 |
| (0, 0.25, 0) | 3.7931 | 3.8396 | 3.9220 | 5.5563 | 5.8513 | 6.0710 |
| (0, 0.125, −0.125) | 3.7768 | 3.8669 | 3.9208 | 5.4514 | 5.8866 | 6.0912 |
| (0.167, −0.125, 0) | 3.7463 | 3.8495 | 3.9157 | 5.5557 | 5.8667 | 6.0278 |
| (0.083, −0.125, 0) | 3.7509 | 3.8618 | 3.9012 | 5.4478 | 5.8794 | 6.0585 |

BoltzTraP2 returned 4.0377 eV for the valence band's top and 5.3129 eV for the conduction band's bottom. Their difference is a gap of 1.275 eV, against 1.254 eV in the run that relaxed the cell, which had rVV10 and other settings. A semilocal gap is too narrow, and a hybrid functional widens it by mixing in exact exchange. In separate runs in our DFT code, the dielectric-dependent hybrid of r²SCAN made this state's gap 0.777 eV wider than r²SCAN did, so for transport the two sides were moved that much further apart. That matters only for carriers that heat excites across it, and leaves the masses as they are.

A series can swing between its points, so 40 further k-points beside the edges were calculated and kept out of the fit:

| k | V1 calculated | V1 fitted | C1 calculated | C1 fitted |
| --- | --- | --- | --- | --- |
| (−0.007, 0.007, −0.018) | 3.9089 | 3.9089 | 5.3149 | 5.3149 |
| (0.019, −0.039, −0.013) | 3.9079 | 3.9080 | 5.3243 | 5.3241 |
| (−0.047, −0.024, 0.048) | 3.9141 | 3.9138 | 5.3314 | 5.3317 |
| (0.038, −0.102, 0.088) | 3.9002 | 3.9048 | 5.4199 | 5.4202 |
| (−0.007, 0.007, 0.232) | 3.9371 | 3.9373 | 5.4558 | 5.4560 |
| (0.019, −0.039, 0.237) | 3.9367 | 3.9370 | 5.4873 | 5.4873 |
| (−0.047, −0.024, 0.298) | 3.9690 | 3.9688 | 5.5409 | 5.5414 |
| (0.038, −0.102, 0.338) | 3.9797 | 3.9799 | 5.6462 | 5.6481 |
| (−0.007, 0.257, −0.018) | 3.9248 | 3.9245 | 5.5769 | 5.5769 |
| (0.019, 0.211, −0.013) | 3.9191 | 3.9185 | 5.4942 | 5.4935 |
| (−0.047, 0.226, 0.048) | 3.9149 | 3.9146 | 5.5440 | 5.5481 |
| (0.038, 0.148, 0.088) | 3.9210 | 3.9206 | 5.4024 | 5.4024 |
| (−0.007, 0.257, 0.482) | 4.0266 | 4.0265 | 5.7367 | 5.7364 |
| (0.019, 0.211, 0.487) | 4.0203 | 4.0202 | 5.7289 | 5.7272 |
| (−0.047, 0.226, −0.452) | 4.0223 | 4.0227 | 5.7456 | 5.7450 |
| (0.038, 0.148, −0.412) | 4.0141 | 4.0132 | 5.7146 | 5.7160 |
| (−0.007, −0.493, 0.482) | 4.0349 | 4.0349 | 5.7771 | 5.7773 |
| (0.019, 0.461, 0.487) | 4.0340 | 4.0342 | 5.7757 | 5.7751 |
| (−0.047, 0.476, −0.452) | 4.0321 | 4.0314 | 5.7725 | 5.7749 |
| (0.038, 0.398, −0.412) | 4.0366 | 4.0372 | 5.7820 | 5.7875 |
| (0.159, 0.007, −0.018) | 3.9316 | 3.9316 | 5.4302 | 5.4306 |
| (0.185, −0.039, −0.013) | 3.9294 | 3.9290 | 5.4952 | 5.4941 |
| (0.12, −0.024, 0.048) | 3.9179 | 3.9174 | 5.4061 | 5.4058 |
| (0.205, −0.102, 0.088) | 3.9207 | 3.9227 | 5.6197 | 5.6194 |
| (0.159, 0.007, −0.268) | 3.9765 | 3.9761 | 5.5654 | 5.5668 |
| (0.185, −0.039, −0.263) | 3.9723 | 3.9743 | 5.5917 | 5.5921 |
| (0.12, −0.024, −0.202) | 3.9493 | 3.9503 | 5.4756 | 5.4743 |
| (0.205, −0.102, −0.162) | 3.9508 | 3.9528 | 5.5967 | 5.5965 |
| (0.159, 0.257, −0.268) | 4.0263 | 4.0262 | 5.7120 | 5.7128 |
| (0.185, 0.211, −0.263) | 4.0201 | 4.0190 | 5.6829 | 5.6875 |
| (0.12, 0.226, −0.202) | 4.0024 | 4.0028 | 5.6253 | 5.6233 |
| (0.205, 0.148, −0.162) | 3.9903 | 3.9893 | 5.5766 | 5.5801 |
| (0.159, −0.493, −0.268) | 4.0240 | 4.0245 | 5.8029 | 5.8027 |
| (0.185, 0.461, −0.263) | 4.0286 | 4.0293 | 5.7967 | 5.7977 |
| (0.12, 0.476, −0.202) | 4.0160 | 4.0144 | 5.8066 | 5.7938 |
| (0.205, 0.398, −0.162) | 4.0266 | 4.0247 | 5.7681 | 5.7564 |
| (0.493, −0.493, −0.018) | 4.0263 | 4.0262 | 5.7649 | 5.7649 |
| (−0.481, 0.461, −0.013) | 4.0249 | 4.0249 | 5.7657 | 5.7662 |
| (0.453, 0.476, 0.048) | 4.0227 | 4.0221 | 5.7633 | 5.7641 |
| (−0.462, 0.398, 0.088) | 4.0187 | 4.0151 | 5.7641 | 5.7661 |

Over all the bands, weighted by how near each level is to its edge, the root mean square miss is 2.4 meV. The series overshoots the calculated edges by 3 meV at most.

### Valleys and band edges

A valley is a minimum of a band's distance from the gap. Minima with a barrier of under 15 meV between them count as one valley, which is placed at a point of symmetry if it holds one, and its depth is that of its lowest point. These lie within 0.3 eV of their edge. Copies are those that symmetry makes, less any that are joined in that way, and more copies or bands hold more carriers at the same energy.

| Carriers | k | Depth (eV) | Copies | Bands |
| --- | --- | --- | --- | --- |
| holes | (0, 0.5, 0.5) | 0.000 | 1 | 1 |
| holes | (0.5, 0.5, 0.5) | 0.125 | 1 | 1 |
| holes | (0.5, 0.5, 0.5) | 0.210 | 1 | 1 |
| electrons | (0, 0, 0) | 0.000 | 1 | 1 |

The highest valence band is 0.13 eV wide among the calculated points, and the lowest conduction band 0.49 eV.

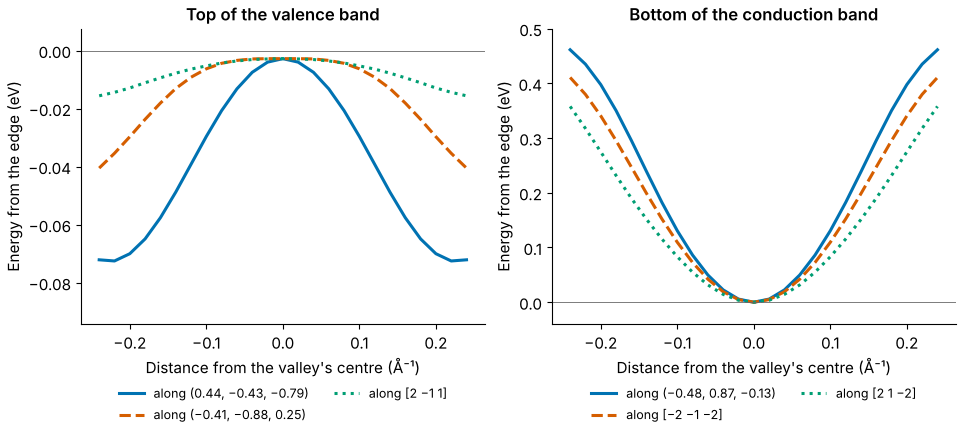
The interpolated bands of AlAg10B5Se6S8 (S49) near each edge, in r²SCAN, along the three principal axes of that side's conductivity. Thick lines are the band at the edge, and thin ones any of the next three that come into view. The two panels have their own scales.

The band at the holes' edge, in eV from that edge, through k = (0, 0.5, 0.5):

| Distance (Å⁻¹) | Along (0.44, −0.43, −0.79) | Along (−0.41, −0.88, 0.25) | Along [2 −1 1] |
| --- | --- | --- | --- |
| −0.24 | −0.0721 | −0.0405 | −0.0156 |
| −0.22 | −0.0725 | −0.0354 | −0.0144 |
| −0.20 | −0.0700 | −0.0297 | −0.0129 |
| −0.18 | −0.0649 | −0.0237 | −0.0111 |
| −0.16 | −0.0576 | −0.0181 | −0.0094 |
| −0.14 | −0.0488 | −0.0131 | −0.0078 |
| −0.12 | −0.0392 | −0.0092 | −0.0064 |
| −0.10 | −0.0296 | −0.0063 | −0.0053 |
| −0.08 | −0.0207 | −0.0044 | −0.0043 |
| −0.06 | −0.0132 | −0.0034 | −0.0036 |
| −0.04 | −0.0075 | −0.0029 | −0.0031 |
| −0.02 | −0.0040 | −0.0028 | −0.0029 |
| 0.00 | −0.0028 | −0.0028 | −0.0028 |
| 0.02 | −0.0040 | −0.0028 | −0.0029 |
| 0.04 | −0.0075 | −0.0029 | −0.0031 |
| 0.06 | −0.0132 | −0.0034 | −0.0036 |
| 0.08 | −0.0207 | −0.0044 | −0.0043 |
| 0.10 | −0.0296 | −0.0063 | −0.0053 |
| 0.12 | −0.0392 | −0.0092 | −0.0064 |
| 0.14 | −0.0488 | −0.0131 | −0.0078 |
| 0.16 | −0.0576 | −0.0181 | −0.0094 |
| 0.18 | −0.0649 | −0.0237 | −0.0111 |
| 0.20 | −0.0700 | −0.0297 | −0.0129 |
| 0.22 | −0.0725 | −0.0354 | −0.0144 |
| 0.24 | −0.0721 | −0.0405 | −0.0156 |

Its rise is its mean move away from the gap at ±0.04 Å⁻¹, and a parabola has m/mₑ = 3.81 eV Å² × k² over that rise. These masses are the fitted series' at this one point, and the next section's average over all the warm carriers. A rise that is smaller than the fit's miss of 2.4 meV gives only a rough one.

| Along | Rise (meV) | Mass (mₑ) |
| --- | --- | --- |
| (0.44, −0.43, −0.79) | 4.70 | 1.3 |
| (−0.41, −0.88, 0.25) | 0.10 | flat |
| [2 −1 1] | 0.30 | 20 |

The band at the electrons' edge, in eV from that edge, through k = (0, 0, 0):

| Distance (Å⁻¹) | Along (−0.48, 0.87, −0.13) | Along [−2 −1 −2] | Along [2 1 −2] |
| --- | --- | --- | --- |
| −0.24 | 0.4614 | 0.4108 | 0.3579 |
| −0.22 | 0.4351 | 0.3799 | 0.3176 |
| −0.20 | 0.3978 | 0.3406 | 0.2748 |
| −0.18 | 0.3503 | 0.2954 | 0.2316 |
| −0.16 | 0.2957 | 0.2470 | 0.1900 |
| −0.14 | 0.2383 | 0.1984 | 0.1512 |
| −0.12 | 0.1822 | 0.1520 | 0.1154 |
| −0.10 | 0.1307 | 0.1096 | 0.0831 |
| −0.08 | 0.0861 | 0.0726 | 0.0549 |
| −0.06 | 0.0497 | 0.0421 | 0.0316 |
| −0.04 | 0.0225 | 0.0191 | 0.0143 |
| −0.02 | 0.0057 | 0.0048 | 0.0036 |
| 0.00 | 0.0000 | 0.0000 | 0.0000 |
| 0.02 | 0.0057 | 0.0048 | 0.0036 |
| 0.04 | 0.0225 | 0.0191 | 0.0143 |
| 0.06 | 0.0497 | 0.0421 | 0.0316 |
| 0.08 | 0.0861 | 0.0726 | 0.0549 |
| 0.10 | 0.1307 | 0.1096 | 0.0831 |
| 0.12 | 0.1822 | 0.1520 | 0.1154 |
| 0.14 | 0.2383 | 0.1984 | 0.1512 |
| 0.16 | 0.2957 | 0.2470 | 0.1900 |
| 0.18 | 0.3503 | 0.2954 | 0.2316 |
| 0.20 | 0.3978 | 0.3406 | 0.2748 |
| 0.22 | 0.4351 | 0.3799 | 0.3176 |
| 0.24 | 0.4614 | 0.4108 | 0.3579 |

Its rises and masses are found in the same way.

| Along | Rise (meV) | Mass (mₑ) |
| --- | --- | --- |
| (−0.48, 0.87, −0.13) | 22.50 | 0.27 |
| [−2 −1 −2] | 19.10 | 0.32 |
| [2 1 −2] | 14.30 | 0.43 |

### Effective masses

The mass that counts for conduction averages over every valley and band that the carriers occupy. With one time τ between collisions, σ = ne²τ/m, so the calculated σ/τ and n give the tensor 1/m without any knowledge of τ.

For holes at 300 K, BoltzTraP2 returned these densities and conductivities, with σ/τ in 10¹⁶ S/(m s):

| Fermi level into the band (eV) | Holes per cm³ | xx | xy | xz | yy | yz | zz |
| --- | --- | --- | --- | --- | --- | --- | --- |
| −0.260 | 1.31×10¹⁶ | 0.0050 | −0.0009 | −0.0054 | 0.0078 | 0.0037 | 0.0104 |
| −0.240 | 2.85×10¹⁶ | 0.0107 | −0.0020 | −0.0117 | 0.0169 | 0.0080 | 0.0226 |
| −0.220 | 6.17×10¹⁶ | 0.0233 | −0.0042 | −0.0254 | 0.0367 | 0.0174 | 0.0489 |
| −0.200 | 1.34×10¹⁷ | 0.0504 | −0.0092 | −0.0551 | 0.0795 | 0.0378 | 0.1059 |
| −0.180 | 2.90×10¹⁷ | 0.1093 | −0.0200 | −0.1194 | 0.1724 | 0.0819 | 0.2296 |
| −0.160 | 6.28×10¹⁷ | 0.2367 | −0.0432 | −0.2587 | 0.3734 | 0.1775 | 0.4973 |
| −0.140 | 1.36×10¹⁸ | 0.5124 | −0.0935 | −0.5601 | 0.8083 | 0.3841 | 1.0764 |
| −0.120 | 2.94×10¹⁸ | 1.1073 | −0.2020 | −1.2103 | 1.7470 | 0.8297 | 2.3264 |
| −0.100 | 6.35×10¹⁸ | 2.3843 | −0.4344 | −2.6064 | 3.7632 | 1.7856 | 5.0103 |
| −0.080 | 1.36×10¹⁹ | 5.0957 | −0.9258 | −5.5711 | 8.0487 | 3.8109 | 10.7119 |
| −0.060 | 2.90×10¹⁹ | 10.7208 | −1.9364 | −11.7231 | 16.9596 | 7.9937 | 22.5527 |
| −0.040 | 6.05×10¹⁹ | 21.8559 | −3.8963 | −23.9039 | 34.6788 | 16.1944 | 46.0388 |

Between those rows, the 1.0×10¹⁷ holes per cm³ of a net doping of 10¹⁷ have this σ/τ, in the same unit:

```
    0.037684    -0.006881    -0.041190
   -0.006881     0.059438     0.028255
   -0.041190     0.028255     0.079164
```

Dividing by ne²/mₑ = 0.2818, also in that unit, gives 1/m in 1/mₑ:

```
    0.13373    -0.02442    -0.14617
   -0.02442     0.21093     0.10027
   -0.14617     0.10027     0.28093
```

Its principal masses are 2.4 along (−0.44, 0.43, 0.79), 5.9 along (0.41, 0.88, −0.25) and 27 along [2 −1 1]. The conductivity mass of grains side by side is their harmonic mean, 4.80 mₑ. The Fermi level lies 0.208 eV from the edge, inside the gap, where one parabolic band of free electrons would hold 8.19×10¹⁵ per cm³. The density-of-states mass is therefore (1.00×10¹⁷/8.19×10¹⁵)^(2/3) = 5.30 mₑ.

With four different tenths of the k-points left out of the fit, though never the two at the edges, the conductivity mass is 4.765, 4.814, 4.876 and 4.830. Its largest change, 0.081 mₑ, is taken as the error from the sampling.

For electrons at 300 K, BoltzTraP2 returned these densities and conductivities, with σ/τ in 10¹⁶ S/(m s):

| Fermi level into the band (eV) | Electrons per cm³ | xx | xy | xz | yy | yz | zz |
| --- | --- | --- | --- | --- | --- | --- | --- |
| −0.152 | 1.43×10¹⁶ | 0.1090 | −0.0129 | 0.0151 | 0.1295 | 0.0021 | 0.0953 |
| −0.132 | 3.09×10¹⁶ | 0.2360 | −0.0279 | 0.0327 | 0.2803 | 0.0046 | 0.2064 |
| −0.112 | 6.67×10¹⁶ | 0.5102 | −0.0603 | 0.0707 | 0.6061 | 0.0100 | 0.4463 |
| −0.092 | 1.44×10¹⁷ | 1.1001 | −0.1301 | 0.1525 | 1.3068 | 0.0215 | 0.9622 |
| −0.072 | 3.09×10¹⁷ | 2.3577 | −0.2791 | 0.3269 | 2.8003 | 0.0460 | 2.0619 |
| −0.052 | 6.54×10¹⁷ | 4.9904 | −0.5915 | 0.6922 | 5.9259 | 0.0974 | 4.3629 |
| −0.032 | 1.35×10¹⁸ | 10.3105 | −1.2253 | 1.4309 | 12.2377 | 0.2014 | 9.0085 |
| −0.012 | 2.69×10¹⁸ | 20.4117 | −2.4375 | 2.8354 | 24.2056 | 0.3992 | 17.8128 |
| +0.008 | 5.04×10¹⁸ | 37.8721 | −4.5581 | 5.2694 | 44.8459 | 0.7432 | 32.9808 |
| +0.028 | 8.72×10¹⁸ | 64.7864 | −7.8845 | 9.0352 | 76.5523 | 1.2796 | 56.2343 |
| +0.048 | 1.39×10¹⁹ | 101.9010 | −12.5765 | 14.2531 | 120.0570 | 2.0343 | 88.0423 |
| +0.068 | 2.08×10¹⁹ | 148.7280 | −18.6504 | 20.8690 | 174.5360 | 3.0158 | 127.7290 |
| +0.088 | 2.92×10¹⁹ | 204.2490 | −26.0414 | 28.7444 | 238.4180 | 4.2253 | 174.1110 |
| +0.108 | 3.91×10¹⁹ | 267.4490 | −34.6575 | 37.7176 | 310.0020 | 5.6576 | 226.0020 |
| +0.128 | 5.07×10¹⁹ | 337.4870 | −44.4191 | 47.6206 | 387.6710 | 7.2834 | 282.4000 |
| +0.148 | 6.39×10¹⁹ | 413.6480 | −55.2893 | 58.2843 | 469.8560 | 9.0289 | 342.4850 |

Between those rows, the 1.0×10¹⁷ electrons per cm³ of a net doping of 10¹⁷ have this σ/τ, in the same unit:

```
    0.7644    -0.0904     0.1060
   -0.0904     0.9080     0.0149
    0.1060     0.0149     0.6686
```

Dividing by ne²/mₑ = 0.2818, also in that unit, gives 1/m in 1/mₑ:

```
    2.713    -0.321     0.376
   -0.321     3.222     0.053
    0.376     0.053     2.373
```

Its principal masses are 0.29 along (−0.48, 0.87, −0.13), 0.35 along [2 1 2] and 0.48 along [−2 −1 2]. The conductivity mass of grains side by side is their harmonic mean, 0.361 mₑ. The Fermi level lies 0.102 eV from the edge, inside the gap, where one parabolic band of free electrons would hold 4.88×10¹⁷ per cm³. The density-of-states mass is therefore (1.00×10¹⁷/4.88×10¹⁷)^(2/3) = 0.348 mₑ.

With four different tenths of the k-points left out of the fit, though never the two at the edges, the conductivity mass is 0.3617, 0.3622, 0.3612 and 0.3616. Its largest change, 0.0011 mₑ, is taken as the error from the sampling. BoltzTraP2's four fits and sums, for both carriers, took 12 s on 4 CPUs (AMD EPYC).

Hotter carriers reach further from the edge, where a band is no longer a parabola and other valleys begin:

| Carriers | T (K) | Lightest | Middle | Heaviest | Conductivity mass | Density-of-states mass |
| --- | --- | --- | --- | --- | --- | --- |
| holes | 300 | 2.39 | 5.86 | 27.2 | 4.80 | 5.30 |
| holes | 600 | 4.71 | 9.64 | over 30 | 8.75 | 4.64 |
| holes | 900 | 7.67 | 13.7 | over 30 | 13.2 | 4.22 |
| electrons | 300 | 0.295 | 0.353 | 0.480 | 0.361 | 0.348 |
| electrons | 600 | 0.342 | 0.414 | 0.565 | 0.422 | 0.376 |
| electrons | 900 | 0.462 | 0.565 | 0.770 | 0.573 | 0.438 |

### The undoped crystal

A band holds carriers as N = 2(m kT/2πħ²)^(3/2) levels at its edge would, with m the density-of-states mass above. Heat then excites nᵢ = √(N_c N_v) exp(−E_g/2kT) of each kind. The gap is 1.275 + 0.777 = 2.052 eV, with the correction from the dielectric-dependent hybrid of r²SCAN, and is kept at its value for atoms at rest. Hybrids differ in how much exact exchange they mix in, and so in the gap. In the calculation of this polymorph's optics, HSE06 widens it by 1.798 − 1.253 = 0.545 eV. That would multiply nᵢ at 300 K by exp((0.777 − 0.545) eV/2kT), which is about 89, and shows how uncertain nᵢ is.

| T (K) | N_c (per cm³) | N_v (per cm³) | E_g/2kT | nᵢ (per cm³) | Fermi level above the valence top (eV) |
| --- | --- | --- | --- | --- | --- |
| 300 | 5.14×10¹⁸ | 3.07×10²⁰ | 39.69 | 230 | 1.079 |
| 600 | 1.64×10¹⁹ | 7.10×10²⁰ | 19.85 | 2.59×10¹¹ | 1.124 |
| 900 | 3.79×10¹⁹ | 1.13×10²¹ | 13.23 | 3.71×10¹⁴ | 1.158 |

### The Hall effect

With one kind of carrier alone, a Hall measurement gives n/r in place of the carriers' density n. With one time between collisions, the factor r is 1 for a single parabolic band, and departs from it where bands are warped or where light and heavy carriers conduct together. The sums were taken on a mesh of 55×49×45. For each carrier, S is the sum of v²(−∂f/∂E) along an axis, in 1/mₑ, and A is that of the slopes times the band's curvature in the plane of two axes, in 1/mₑ². For a field along axis 3, r₃ = A₁₂/(S₁S₂), and likewise for the others. None is given where the carriers would have to move along an axis with a mass over 3, since they would hop. A time that changes with energy would raise r. The fit and these sums took 5 s on 16 CPUs (AMD EPYC).

For electrons, axes 1, 2 and 3 lie along (−0.48, 0.87, −0.13), [−2 −1 −2] and [2 1 −2].

| T (K) | Per cm³ | S₁ | S₂ | S₃ | A₂₃ | A₁₃ | A₁₂ | r₁ | r₂ | r₃ |
| --- | --- | --- | --- | --- | --- | --- | --- | --- | --- | --- |
| 300 | 10¹⁷ | 3.393 | 2.829 | 2.086 | 5.935 | 7.116 | 9.647 | 1.01 | 1.01 | 1.01 |
| 300 | 10¹⁹ | 3.278 | 2.723 | 2.000 | 5.479 | 6.595 | 8.976 | 1.01 | 1.01 | 1.01 |
| 300 | 10²⁰ | 2.570 | 2.121 | 1.536 | 3.295 | 3.982 | 5.517 | 1.01 | 1.01 | 1.01 |
| 600 | 10¹⁷ | 2.921 | 2.421 | 1.771 | 4.507 | 5.432 | 7.430 | 1.05 | 1.05 | 1.05 |
| 600 | 10¹⁹ | 2.833 | 2.345 | 1.713 | 4.248 | 5.126 | 7.027 | 1.06 | 1.06 | 1.06 |
| 600 | 10²⁰ | 2.169 | 1.789 | 1.303 | 2.666 | 3.220 | 4.450 | 1.14 | 1.14 | 1.15 |
| 900 | 10¹⁷ | 2.153 | 1.780 | 1.301 | 2.978 | 3.597 | 4.941 | 1.29 | 1.29 | 1.29 |
| 900 | 10¹⁹ | 2.084 | 1.722 | 1.258 | 2.830 | 3.419 | 4.701 | 1.31 | 1.31 | 1.31 |
| 900 | 10²⁰ | 1.584 | 1.306 | 0.9552 | 1.878 | 2.273 | 3.139 | 1.51 | 1.50 | 1.52 |

### Limits

A mass's error bar is its largest change when a tenth of the k-points is left out of the fit. That covers the sampling alone, and not the functional or the model. Spin–orbit coupling is left out of S49, though heavy elements make up much of a band edge in the run that relaxed the cell, so that side's mass is uncertain. No Boltzmann mobility is given for holes. The holes' conductivity mass is over 3 electron masses, so they would go only about an atomic spacing between collisions, and band transport doesn't describe them. No Boltzmann mobility is given for electrons. It would need the static permittivity and the elastic constants of this cell from DFT. Whether the crystal can be doped is a question for its defects.

## Thermoelectric transport in AlAg10B5Se6S8 (S49)

The bands are VASP's, in r²SCAN, with a Hubbard U where the polymorph has one.

The values are those of state S49, which stands for the polymorph. The bands, and any rates of scattering, are those of the calculation of the carriers.

### From the bands alone

The Seebeck coefficient S is the mean entropy that a carrier takes with it, over its charge. It depends on how the time between collisions changes with energy, and not on its size, so with few carriers, all of one kind, the bands nearly settle it. Rigid bands are filled to each doping. Two simple models show how much it hangs on the scattering: one time for all carriers, and a rate in proportion to the density of states, as sound waves give. σ/τ is the conductivity for each second of that one time. A mean S is tr(σS)/tr σ, in which each direction counts by its conductivity, so off-diagonal terms can put it outside the three entries shown. The second model's rate can turn the sign of S, which is that model's doing and no prediction. Where heat excites about as many carriers as the doping gives, electrons and holes cancel in S, which then hangs on the gap and on the ratio of their times.

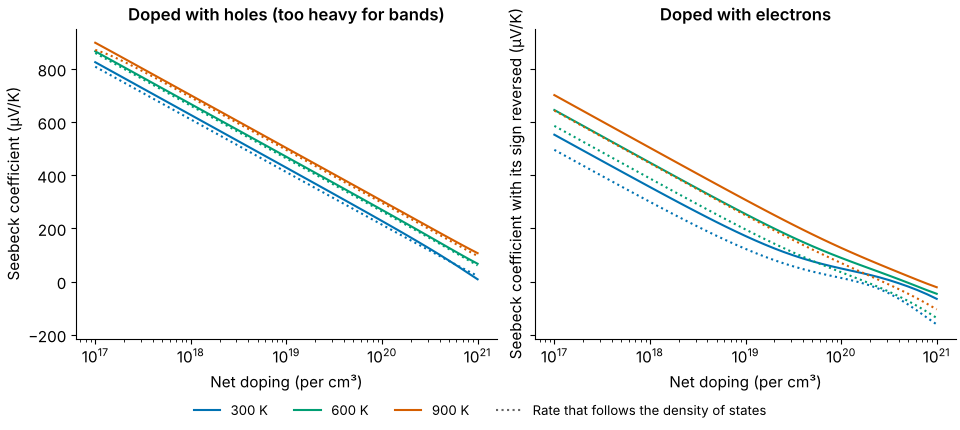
The Seebeck coefficient of AlAg10B5Se6S8 (S49) from its bands alone, for grains side by side. Solid lines give every carrier the same time between collisions, and dotted ones a rate of scattering in proportion to the density of states. Where the carriers are too heavy for bands, the values are only formal.

With holes, which are too heavy for band transport, so that these are formal values, BoltzTraP2's sums give the following, with S in μV/K:

| T (K) | Net doping per cm³ | Fermi level into the band (eV) | S xx | S yy | S zz | Mean S | Mean S in the second model | σ/τ (S/(m s)) |
| --- | --- | --- | --- | --- | --- | --- | --- | --- |
| 300 | 10¹⁷ | −0.208 | +827 | +833 | +838 | +825 | +808 | 5.88×10¹⁴ |
| 300 | 3×10¹⁷ | −0.179 | +733 | +738 | +743 | +731 | +714 | 1.76×10¹⁵ |
| 300 | 10¹⁸ | −0.148 | +629 | +635 | +639 | +627 | +610 | 5.87×10¹⁵ |
| 300 | 3×10¹⁸ | −0.120 | +534 | +540 | +545 | +532 | +515 | 1.76×10¹⁶ |
| 300 | 10¹⁹ | −0.088 | +431 | +436 | +441 | +428 | +412 | 5.84×10¹⁶ |
| 300 | 3×10¹⁹ | −0.059 | +336 | +341 | +346 | +333 | +317 | 1.73×10¹⁷ |
| 300 | 10²⁰ | −0.026 | +233 | +235 | +241 | +228 | +214 | 5.50×10¹⁷ |
| 300 | 3×10²⁰ | +0.009 | +138 | +136 | +144 | +128 | +121 | 1.44×10¹⁸ |
| 300 | 10²¹ | +0.068 | +33 | +22 | +32 | +9 | +21 | 2.61×10¹⁸ |
| 600 | 10¹⁷ | −0.459 | +890 | +877 | +888 | +866 | +860 | 3.22×10¹⁴ |
| 600 | 3×10¹⁷ | −0.402 | +795 | +782 | +793 | +772 | +765 | 9.66×10¹⁴ |
| 600 | 10¹⁸ | −0.339 | +691 | +678 | +689 | +668 | +662 | 3.22×10¹⁵ |
| 600 | 3×10¹⁸ | −0.283 | +597 | +583 | +595 | +573 | +567 | 9.65×10¹⁵ |
| 600 | 10¹⁹ | −0.220 | +493 | +480 | +491 | +469 | +463 | 3.20×10¹⁶ |
| 600 | 3×10¹⁹ | −0.163 | +398 | +385 | +396 | +374 | +368 | 9.52×10¹⁶ |
| 600 | 10²⁰ | −0.098 | +294 | +280 | +292 | +270 | +264 | 3.06×10¹⁷ |
| 600 | 3×10²⁰ | −0.035 | +200 | +184 | +196 | +173 | +168 | 8.27×10¹⁷ |
| 600 | 10²¹ | +0.052 | +100 | +81 | +89 | +67 | +61 | 1.88×10¹⁸ |
| 900 | 10¹⁷ | −0.724 | +932 | +907 | +917 | +899 | +872 | 2.14×10¹⁴ |
| 900 | 3×10¹⁷ | −0.639 | +839 | +813 | +823 | +805 | +795 | 6.41×10¹⁴ |
| 900 | 10¹⁸ | −0.545 | +736 | +710 | +719 | +701 | +693 | 2.14×10¹⁵ |
| 900 | 3×10¹⁸ | −0.460 | +641 | +615 | +625 | +606 | +599 | 6.40×10¹⁵ |
| 900 | 10¹⁹ | −0.366 | +537 | +511 | +521 | +502 | +495 | 2.13×10¹⁶ |
| 900 | 3×10¹⁹ | −0.281 | +443 | +416 | +426 | +408 | +400 | 6.34×10¹⁶ |
| 900 | 10²⁰ | −0.185 | +339 | +312 | +322 | +304 | +296 | 2.06×10¹⁷ |
| 900 | 3×10²⁰ | −0.094 | +245 | +217 | +226 | +209 | +201 | 5.71×10¹⁷ |
| 900 | 10²¹ | +0.023 | +147 | +114 | +119 | +107 | +96 | 1.46×10¹⁸ |

With four different tenths of the k-points left out of the fit, the mean S at 300 K and 10¹⁹ holes per cm³ is +426.3, +428.5, +427.6 and +427.9.

With electrons, BoltzTraP2's sums give the following, with S in μV/K:

| T (K) | Net doping per cm³ | Fermi level into the band (eV) | S xx | S yy | S zz | Mean S | Mean S in the second model | σ/τ (S/(m s)) |
| --- | --- | --- | --- | --- | --- | --- | --- | --- |
| 300 | 10¹⁷ | −0.102 | −554 | −552 | −551 | −553 | −496 | 7.80×10¹⁵ |
| 300 | 3×10¹⁷ | −0.073 | −460 | −458 | −457 | −458 | −402 | 2.34×10¹⁶ |
| 300 | 10¹⁸ | −0.041 | −357 | −355 | −355 | −356 | −300 | 7.77×10¹⁶ |
| 300 | 3×10¹⁸ | −0.009 | −266 | −264 | −263 | −264 | −211 | 2.31×10¹⁷ |
| 300 | 10¹⁹ | +0.033 | −173 | −171 | −170 | −171 | −123 | 7.51×10¹⁷ |
| 300 | 3×10¹⁹ | +0.090 | −104 | −100 | −100 | −101 | −60 | 2.11×10¹⁸ |
| 300 | 10²⁰ | +0.193 | −53 | −46 | −49 | −49 | −14 | 5.85×10¹⁸ |
| 300 | 3×10²⁰ | +0.329 | −12 | −5 | −7 | −8 | +40 | 1.04×10¹⁹ |
| 300 | 10²¹ | +0.440 | +57 | +67 | +73 | +65 | +161 | 7.21×10¹⁸ |
| 600 | 10¹⁷ | −0.263 | −649 | −643 | −644 | −645 | −586 | 6.68×10¹⁵ |
| 600 | 3×10¹⁷ | −0.206 | −555 | −548 | −549 | −551 | −491 | 2.00×10¹⁶ |
| 600 | 10¹⁸ | −0.144 | −451 | −445 | −446 | −448 | −388 | 6.66×10¹⁶ |
| 600 | 3×10¹⁸ | −0.085 | −358 | −352 | −352 | −354 | −295 | 1.99×10¹⁷ |
| 600 | 10¹⁹ | −0.016 | −258 | −251 | −253 | −254 | −196 | 6.47×10¹⁷ |
| 600 | 3×10¹⁹ | +0.058 | −174 | −166 | −168 | −169 | −113 | 1.82×10¹⁸ |
| 600 | 10²⁰ | +0.167 | −94 | −85 | −88 | −89 | −35 | 4.94×10¹⁸ |
| 600 | 3×10²⁰ | +0.290 | −31 | −21 | −24 | −26 | +34 | 8.53×10¹⁸ |
| 600 | 10²¹ | +0.423 | +35 | +52 | +52 | +46 | +137 | 7.56×10¹⁸ |
| 900 | 10¹⁷ | −0.460 | −707 | −698 | −700 | −702 | −643 | 4.91×10¹⁵ |
| 900 | 3×10¹⁷ | −0.375 | −612 | −603 | −605 | −607 | −549 | 1.47×10¹⁶ |
| 900 | 10¹⁸ | −0.281 | −508 | −500 | −502 | −503 | −445 | 4.90×10¹⁶ |
| 900 | 3×10¹⁸ | −0.195 | −414 | −406 | −408 | −409 | −351 | 1.46×10¹⁷ |
| 900 | 10¹⁹ | −0.098 | −312 | −304 | −306 | −307 | −249 | 4.75×10¹⁷ |
| 900 | 3×10¹⁹ | −0.003 | −223 | −213 | −216 | −218 | −160 | 1.34×10¹⁸ |
| 900 | 10²⁰ | +0.116 | −132 | −122 | −126 | −127 | −70 | 3.61×10¹⁸ |
| 900 | 3×10²⁰ | +0.243 | −59 | −48 | −52 | −53 | +7 | 6.64×10¹⁸ |
| 900 | 10²¹ | +0.398 | +13 | +29 | +21 | +21 | +105 | 7.36×10¹⁸ |

With four different tenths of the k-points left out of the fit, the mean S at 300 K and 10¹⁹ electrons per cm³ is −171.7, −172.1, −172.0 and −171.7.

### Limits

The error bar on a Seebeck coefficient from the bands alone is its largest change when a tenth of the k-points is left out of the fit. That covers the sampling alone, and not the functional or the model. Spin–orbit coupling is left out of S49, though heavy elements make up much of a band edge in the run that relaxed the cell, so that side's mass is uncertain. No power factor is given for holes. The holes' conductivity mass is over 3 electron masses, so they would go only about an atomic spacing between collisions, and band transport doesn't describe them. No power factor is given for electrons. It would need the static permittivity and the elastic constants of this cell from DFT. The holes are so heavy that they may hop, and the Seebeck coefficient of a band then doesn't apply. The bands are taken as rigid, and as they are at 0 K. Whether the crystal can be doped so far, or survives these temperatures, isn't decided here.
